# Simulated properties of ScTl8FeBr12Cl2, polymorph S1085

The nominal charges in ScTl8FeBr12Cl2 are Sc +3, Tl +1, Fe +3, Br -1 and Cl -1. A structure search gave the polymorphs and their orderings their names. “The learned potential” is the interatomic potential of that search. These logs supplement a report on the compound, whose other calculations supply the inputs that aren't derived here.

S1375, an ordered state of polymorph S1085, as relaxed in r²SCAN+rVV10 with no U, in fractional coordinates:
P1; a 11.647, b 11.975, c 12.920, α 65.0, β 70.2, γ 75.9
Sc 0.119 0.914 0.739
Sc 0.375 0.579 0.264
Tl 0.603 0.877 0.381
Tl 0.893 0.615 0.621
Tl 0.625 0.858 0.073
Tl 0.878 0.643 0.920
Tl 0.945 0.203 0.874
Tl 0.202 0.904 0.358
Tl 0.301 0.588 0.645
Tl 0.555 0.291 0.129
Tl 0.067 0.400 0.372
Tl 0.420 0.118 0.615
Tl 0.110 0.376 0.069
Tl 0.389 0.121 0.932
Tl 0.442 0.692 0.890
Tl 0.691 0.406 0.367
Tl 0.802 0.090 0.637
Tl 0.051 0.808 0.112
Fe 0.611 0.401 0.746
Fe 0.884 0.093 0.254
Br 0.783 0.036 0.137
Br 0.070 0.440 0.813
Br 0.008 0.838 0.636
Br 0.168 0.592 0.432
Br 0.091 0.089 0.100
Br 0.163 0.680 0.880
Br 0.333 0.815 0.126
Br 0.921 0.863 0.367
Br 0.330 0.901 0.574
Br 0.576 0.633 0.638
Br 0.489 0.657 0.366
Br 0.429 0.054 0.191
Br 0.719 0.452 0.862
Br 0.593 0.917 0.809
Br 0.679 0.101 0.414
Br 0.590 0.575 0.105
Br 0.667 0.176 0.867
Br 0.833 0.317 0.132
Br 0.814 0.398 0.582
Br 0.086 0.153 0.616
Br 0.991 0.156 0.360
Br 0.898 0.585 0.187
Br 0.407 0.405 0.905
Br 0.229 0.973 0.854
Cl 0.918 0.923 0.885
Cl 0.274 0.526 0.154
Cl 0.510 0.344 0.648
Cl 0.420 0.359 0.376
Sc has 6 Br/Cl at 2.44–2.68 Å; Tl has 6 to 9 Br/Cl at 3.10–3.80 Å (uncounted ones from 3.68); Fe has 6 Br/Cl at 2.37–2.60 Å.
By those neighbours, no two Sc share an anion; the Tl polyhedra share corners, edges and faces with one another and form a three-dimensional network; no two Fe share an anion. All the bonds between cations and anions together form a three-dimensional network.

A calculation below may use another cell or other axes, or relax the structure again.

## Thermal expansion and heat capacity of polymorph S1085

The phonons here are calculated in the learned interatomic potential that was used for the structure search.

A harmonic crystal doesn't expand. A real one does because its frequencies change with strain, so that straining it can lower the phonons' free energy at the cost of some elastic energy. Two routes are taken. The first expands to first order about the static structure, which gives every direction. The second finds the least of the free energy over several volumes, which also gives the bulk modulus against temperature, but it keeps the static shape of the cell at each volume. Neither includes the change of frequency that the phonons' own amplitudes bring.

### Polymorph S1085

The structure (P1, 48 atoms) was taken from DFT and relaxed again in the learned potential, since phonons need a structure at rest in the forces that are used. Its volume went from 31.803 to 31.514 Å³ per atom, a change of −0.9%, and the furthest that an atom moved within the cell was 0.157 Å. The conventional cell is then a = 11.640, b = 11.926 and c = 12.797 Å, with α = 65.6°, β = 70.1° and γ = 76.4°.

The force constants come from moving each of the 48 atoms of the primitive cell by ±0.02 Å along three axes, in a supercell of 192 atoms whose shortest repeat is 18.5 Å. On a mesh of 8×8×6 wave vectors, which avoids Γ, the frequencies reach 9.46 THz and average 2.59 THz. As interpolated, the lowest is imaginary, at 0.02i THz, and the 0.02% of the modes that are imaginary or under 0.1 THz are left out of every sum.

The mesh's modes are spread as follows, per atom of the crystal. Each mode is divided among the elements by their shares of its kinetic energy.

| Frequency (THz) | All | Cl | Sc | Fe | Br | Tl |
| --- | --- | --- | --- | --- | --- | --- |
| 0.00 to 0.32 | 0.0095 | 0.0002 | 0.0001 | 0.0002 | 0.0032 | 0.0058 |
| 0.32 to 0.63 | 0.1385 | 0.0028 | 0.0012 | 0.0015 | 0.0372 | 0.0958 |
| 0.63 to 0.95 | 0.3742 | 0.0043 | 0.0013 | 0.0019 | 0.0633 | 0.3034 |
| 0.95 to 1.26 | 0.3672 | 0.0040 | 0.0013 | 0.0021 | 0.0749 | 0.2849 |
| 1.26 to 1.58 | 0.2646 | 0.0096 | 0.0020 | 0.0028 | 0.1203 | 0.1300 |
| 1.58 to 1.89 | 0.3087 | 0.0126 | 0.0027 | 0.0032 | 0.1778 | 0.1124 |
| 1.89 to 2.21 | 0.2113 | 0.0143 | 0.0023 | 0.0026 | 0.1579 | 0.0342 |
| 2.21 to 2.52 | 0.1241 | 0.0082 | 0.0016 | 0.0020 | 0.0996 | 0.0127 |
| 2.52 to 2.84 | 0.1392 | 0.0091 | 0.0013 | 0.0017 | 0.1204 | 0.0067 |
| 2.84 to 3.15 | 0.1337 | 0.0071 | 0.0020 | 0.0017 | 0.1182 | 0.0047 |
| 3.15 to 3.47 | 0.1670 | 0.0186 | 0.0040 | 0.0035 | 0.1381 | 0.0028 |
| 3.47 to 3.79 | 0.1586 | 0.0147 | 0.0027 | 0.0060 | 0.1330 | 0.0022 |
| 3.79 to 4.10 | 0.1240 | 0.0347 | 0.0017 | 0.0068 | 0.0794 | 0.0014 |
| 4.10 to 4.42 | 0.0833 | 0.0272 | 0.0008 | 0.0019 | 0.0528 | 0.0006 |
| 4.42 to 4.73 | 0.0417 | 0.0173 | 0.0019 | 0.0007 | 0.0215 | 0.0003 |
| 5.05 to 5.36 | 0.0417 | 0.0091 | 0.0040 | 0.0020 | 0.0264 | 0.0002 |
| 5.36 to 5.68 | 0.0509 | 0.0029 | 0.0005 | 0.0242 | 0.0229 | 0.0004 |
| 5.68 to 5.99 | 0.0340 | 0.0049 | 0.0043 | 0.0097 | 0.0148 | 0.0003 |
| 5.99 to 6.31 | 0.0417 | 0.0028 | 0.0025 | 0.0235 | 0.0125 | 0.0004 |
| 6.31 to 6.63 | 0.0401 | 0.0051 | 0.0040 | 0.0181 | 0.0125 | 0.0003 |
| 7.26 to 7.57 | 0.0293 | 0.0064 | 0.0152 | 0.0039 | 0.0037 | 0.0001 |
| 7.57 to 7.89 | 0.0454 | 0.0060 | 0.0279 | 0.0043 | 0.0069 | 0.0002 |
| 7.89 to 8.20 | 0.0087 | 0.0005 | 0.0063 | 0.0003 | 0.0015 | 0.0000 |
| 8.52 to 8.83 | 0.0204 | 0.0092 | 0.0107 | 0.0001 | 0.0004 | 0.0001 |
| 8.83 to 9.15 | 0.0213 | 0.0087 | 0.0119 | 0.0001 | 0.0005 | 0.0001 |
| 9.15 to 9.46 | 0.0208 | 0.0096 | 0.0108 | 0.0001 | 0.0003 | 0.0001 |

#### Heat capacity and entropy

With x = hν/kT, a mode adds k·x²eˣ/(eˣ − 1)² to the heat capacity, k[x/(eˣ − 1) − ln(1 − e⁻ˣ)] to the entropy, and hν/2 + kT ln(1 − e⁻ˣ) to the free energy. These are averaged over the mesh, and given per atom. The mean square frequency is 10.41 THz², which corresponds to a Debye temperature of (h/k)·√(5⟨ν²⟩/3) = 200 K.

| T (K) | Free energy (meV) | Energy (meV) | Entropy (k) | Cv (k) | Cv (J/(g K)) |
| --- | --- | --- | --- | --- | --- |
| 0 | 16.04 | 16.04 | 0.0000 | 0.0000 | 0.0000 |
| 30 | 15.13 | 17.61 | 0.9588 | 1.3514 | 0.0975 |
| 40 | 14.11 | 18.93 | 1.3966 | 1.6915 | 0.1221 |
| 50 | 12.73 | 20.50 | 1.8026 | 1.9449 | 0.1403 |
| 75 | 7.87 | 25.16 | 2.6754 | 2.3444 | 0.1692 |
| 100 | 1.32 | 30.47 | 3.3826 | 2.5623 | 0.1849 |
| 125 | −6.62 | 36.14 | 3.9694 | 2.6912 | 0.1942 |
| 150 | −15.72 | 42.03 | 4.4678 | 2.7723 | 0.2000 |
| 200 | −36.79 | 54.20 | 5.2793 | 2.8631 | 0.2066 |
| 250 | −60.97 | 66.64 | 5.9237 | 2.9093 | 0.2099 |
| 300 | −87.68 | 79.24 | 6.4567 | 2.9357 | 0.2118 |
| 350 | −116.50 | 91.93 | 6.9105 | 2.9521 | 0.2130 |
| 400 | −147.14 | 104.67 | 7.3055 | 2.9629 | 0.2138 |
| 450 | −179.39 | 117.45 | 7.6549 | 2.9704 | 0.2143 |
| 500 | −213.06 | 130.26 | 7.9682 | 2.9759 | 0.2147 |
| 600 | −284.13 | 155.94 | 8.5114 | 2.9830 | 0.2152 |
| 700 | −359.51 | 181.67 | 8.9716 | 2.9873 | 0.2155 |
| 800 | −438.58 | 207.42 | 9.3707 | 2.9901 | 0.2157 |
| 900 | −520.88 | 233.20 | 9.7230 | 2.9921 | 0.2159 |
| 1000 | −606.05 | 258.99 | 10.0383 | 2.9935 | 0.2160 |

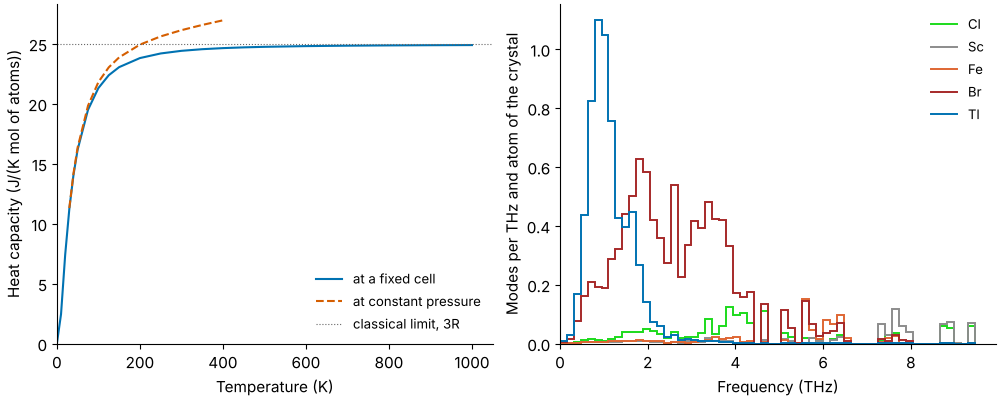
The lattice's heat capacity in S1085 (left), and the density of the phonons from which it comes, divided among the elements by their shares of each mode's kinetic energy (right). The curve at constant pressure ends before the strain from warming passes 1.7% in the mean or 3% in one direction.

#### Stiffness

The cell was strained by ±0.6% in each of the six Voigt directions, with shears as engineering strains, and its atoms were relaxed each time. x, y and z are the Cartesian axes in which the conventional cell's unit vectors are a = (1.000, −0.003, 0.001), b = (0.238, 0.971, −0.003), c = (0.340, 0.344, 0.875). Stresses are in GPa, and positive in tension.

| Strain | xx | yy | zz | yz | xz | xy | Energy (meV/atom) | Largest shift (Å) |
| --- | --- | --- | --- | --- | --- | --- | --- | --- |
| +xx | 0.154 | 0.088 | 0.086 | 0.001 | −0.017 | 0.023 | 0.099 | 0.027 |
| −xx | −0.170 | −0.096 | −0.091 | −0.004 | 0.018 | −0.028 | 0.103 | 0.034 |
| +yy | 0.091 | 0.167 | 0.085 | −0.002 | −0.011 | 0.020 | 0.103 | 0.037 |
| −yy | −0.097 | −0.175 | −0.088 | 0.001 | 0.010 | −0.023 | 0.106 | 0.042 |
| +zz | 0.087 | 0.084 | 0.185 | 0.001 | −0.017 | 0.007 | 0.110 | 0.023 |
| −zz | −0.091 | −0.089 | −0.192 | 0.000 | 0.017 | −0.007 | 0.116 | 0.023 |
| +yz | 0.004 | −0.002 | 0.001 | 0.029 | 0.000 | −0.005 | 0.017 | 0.027 |
| −yz | −0.003 | 0.002 | 0.000 | −0.029 | −0.001 | 0.005 | 0.017 | 0.026 |
| +xz | −0.017 | −0.011 | −0.018 | 0.001 | 0.058 | −0.005 | 0.037 | 0.012 |
| −xz | 0.017 | 0.010 | 0.016 | 0.000 | −0.059 | 0.005 | 0.035 | 0.012 |
| +xy | 0.024 | 0.017 | 0.008 | −0.005 | −0.006 | 0.047 | 0.029 | 0.025 |
| −xy | −0.028 | −0.023 | −0.007 | 0.006 | 0.005 | −0.050 | 0.033 | 0.019 |

Each column of the stiffness is the difference between two such stresses over 0.012. So C₁₁ = (0.154 − (−0.170))/0.012 = 27.0 GPa. Making the matrix symmetric and giving it the relaxed structure's symmetry changes no entry by more than 0.2 GPa.

| C (GPa) | xx | yy | zz | yz | xz | xy |
| --- | --- | --- | --- | --- | --- | --- |
| xx | 27.0 | 15.5 | 14.8 | 0.6 | −2.9 | 4.3 |
| yy | 15.5 | 28.5 | 14.5 | −0.3 | −1.7 | 3.4 |
| zz | 14.8 | 14.5 | 31.5 | 0.1 | −2.8 | 1.2 |
| yz | 0.6 | −0.3 | 0.1 | 4.9 | 0.1 | −0.9 |
| xz | −2.9 | −1.7 | −2.8 | 0.1 | 9.7 | −0.9 |
| xy | 4.3 | 3.4 | 1.2 | −0.9 | −0.9 | 8.1 |

Its least eigenvalue is 4.4 GPa, so it resists every strain. Its inverse is the compliance S, and one over the sum of S's upper left nine entries is the static bulk modulus under even pressure, 17.8 GPa.

#### Grüneisen parameters

The force constants were calculated again in each of the twelve strained cells. A mode with eigenvector e and angular frequency ω then has γᵢ = −⟨e|∂D/∂εᵢ|e⟩/(2ω²) = −∂ln ω/∂εᵢ, where D is the dynamical matrix, and its volume parameter is the mean of γ along x, y and z. The optical modes at Γ are these. Modes within 0.005 THz share their mean. No separate long-range electric term is added to the phonons, so the splitting of longitudinal from transverse optical modes is missing at Γ and rough near it.

| Mode | THz | Mostly | γ xx | γ yy | γ zz | γ volume |
| --- | --- | --- | --- | --- | --- | --- |
| 4 | 0.31 | Tl 64% | −1.29 | −3.99 | 2.83 | −0.82 |
| 5 | 0.52 | Tl 58% | 0.57 | 1.54 | 1.64 | 1.25 |
| 6 | 0.54 | Tl 59% | 4.04 | 3.29 | 4.82 | 4.05 |
| 7 | 0.59 | Tl 64% | 2.44 | 2.75 | 4.89 | 3.36 |
| 8 | 0.64 | Tl 71% | 2.18 | 1.16 | 3.11 | 2.15 |
| 9 | 0.66 | Tl 79% | 3.54 | 5.75 | 6.52 | 5.27 |
| 10 | 0.67 | Tl 77% | 3.01 | 1.80 | 3.80 | 2.87 |
| 11 | 0.70 | Tl 85% | 1.12 | 1.69 | 3.07 | 1.96 |
| 12 | 0.71 | Tl 87% | 2.94 | 3.90 | 4.11 | 3.65 |
| 13 | 0.74 | Tl 75% | 3.34 | 4.34 | 5.05 | 4.24 |
| 14 | 0.76 | Tl 83% | 3.44 | 1.70 | 3.97 | 3.04 |
| 15 | 0.78 | Tl 80% | 2.81 | 2.46 | 1.81 | 2.36 |
| 16 | 0.79 | Tl 91% | 3.05 | 3.28 | 4.19 | 3.51 |
| 17 | 0.82 | Tl 87% | 1.59 | 3.07 | 3.28 | 2.65 |
| 18 | 0.83 | Tl 89% | 2.19 | 2.72 | 2.70 | 2.53 |
| 19 | 0.84 | Tl 83% | 5.48 | 0.40 | 5.61 | 3.83 |
| 20 | 0.86 | Tl 84% | 3.64 | 3.15 | 3.10 | 3.30 |
| 21 | 0.87 | Tl 84% | 3.12 | 2.81 | 4.19 | 3.37 |
| 22 | 0.89 | Tl 86% | 0.99 | 2.07 | 2.93 | 2.00 |
| 23 | 0.91 | Tl 86% | 2.65 | 2.62 | 2.65 | 2.64 |
| 24 | 0.92 | Tl 88% | 2.65 | 2.62 | 2.65 | 2.64 |
| 25 | 0.94 | Tl 85% | 2.86 | 3.11 | 2.31 | 2.76 |
| 26 | 0.95 | Tl 87% | 2.50 | 2.92 | 3.55 | 2.99 |
| 27 | 0.96 | Tl 88% | 2.23 | 2.38 | 1.86 | 2.15 |
| 28 | 0.99 | Tl 87% | 2.24 | 2.75 | 2.95 | 2.65 |
| 29 | 1.00 | Tl 76% | 2.24 | 2.75 | 2.95 | 2.65 |
| 30 | 1.01 | Tl 87% | 2.29 | 2.00 | 1.93 | 2.08 |
| 31 | 1.02 | Tl 71% | 1.75 | 3.34 | 3.28 | 2.79 |
| 32 | 1.04 | Tl 90% | 2.66 | 3.00 | 2.59 | 2.75 |
| 33 | 1.06 | Tl 83% | 2.23 | 2.07 | 2.49 | 2.26 |
| 34 | 1.07 | Tl 84% | 1.47 | 1.73 | 2.54 | 1.91 |
| 35 | 1.10 | Tl 78% | 1.85 | 2.77 | 3.00 | 2.54 |
| 36 | 1.14 | Tl 83% | 2.46 | 2.09 | 1.98 | 2.18 |
| 37 | 1.16 | Tl 70% | 2.96 | 2.75 | 1.88 | 2.53 |
| 38 | 1.17 | Tl 75% | 2.00 | 3.41 | 2.45 | 2.62 |
| 39 | 1.18 | Tl 76% | 2.52 | 2.46 | 1.87 | 2.28 |
| 40 | 1.19 | Tl 77% | 2.04 | 1.99 | 2.76 | 2.26 |
| 41 | 1.21 | Tl 74% | 2.01 | 2.07 | 2.18 | 2.08 |
| 42 | 1.25 | Tl 67% | 2.22 | 2.58 | 2.52 | 2.44 |
| 43 | 1.26 | Tl 69% | 1.86 | 1.88 | 2.32 | 2.02 |
| 44 | 1.28 | Tl 78% | 1.79 | 0.94 | 2.33 | 1.69 |
| 45 | 1.30 | Br 54% | 2.24 | 2.66 | 2.59 | 2.49 |
| 46 | 1.32 | Br 51% | 1.12 | 2.00 | 2.29 | 1.81 |
| 47 | 1.38 | Br 55% | 2.52 | 2.40 | 4.18 | 3.03 |
| 48 | 1.39 | Br 52% | 0.91 | 1.36 | 1.76 | 1.34 |
| 49 | 1.40 | Br 52% | 2.32 | 1.72 | 2.53 | 2.19 |
| 50 | 1.46 | Br 51% | 3.14 | 1.61 | 2.99 | 2.58 |
| 51 | 1.47 | Br 56% | 2.37 | 0.98 | 1.73 | 1.69 |
| 52 | 1.52 | Br 49% | 2.65 | 2.70 | 2.16 | 2.50 |
| 53 | 1.52 | Br 54% | 2.14 | 1.88 | 2.16 | 2.06 |
| 54 | 1.53 | Br 53% | 2.86 | 2.66 | 2.79 | 2.77 |
| 55 | 1.57 | Tl 54% | 2.23 | 1.91 | 1.56 | 1.90 |
| 56 | 1.59 | Tl 57% | 2.26 | 2.42 | 2.50 | 2.39 |
| 57 | 1.61 | Tl 57% | 1.98 | 2.83 | 2.16 | 2.32 |
| 58 | 1.63 | Br 62% | 2.84 | 2.26 | 2.40 | 2.50 |
| 59 | 1.63 | Tl 59% | 2.84 | 2.26 | 2.40 | 2.50 |
| 60 | 1.65 | Br 56% | 2.20 | 1.63 | 1.71 | 1.85 |
| 61 | 1.67 | Br 53% | 2.25 | 2.03 | 2.25 | 2.18 |
| 62 | 1.70 | Br 56% | 2.16 | 2.23 | 2.03 | 2.14 |
| 63 | 1.72 | Tl 58% | 1.82 | 1.61 | 1.47 | 1.64 |
| 64 | 1.72 | Br 67% | 2.65 | 1.72 | 2.39 | 2.25 |
| 65 | 1.76 | Br 51% | 1.62 | 1.48 | 1.19 | 1.43 |
| 66 | 1.77 | Br 58% | 1.96 | 1.90 | 1.57 | 1.81 |
| 67 | 1.80 | Br 77% | 0.49 | 0.81 | 1.10 | 0.80 |
| 68 | 1.82 | Br 68% | 2.07 | 2.63 | 1.88 | 2.19 |
| 69 | 1.83 | Br 63% | 1.05 | 1.55 | 1.54 | 1.38 |
| 70 | 1.84 | Br 75% | 2.03 | 2.13 | 2.48 | 2.21 |
| 71 | 1.90 | Br 73% | 1.50 | 1.93 | 1.95 | 1.79 |
| 72 | 1.91 | Br 54% | 1.76 | 2.05 | 1.71 | 1.84 |
| 73 | 1.92 | Br 74% | 2.22 | 2.32 | 1.99 | 2.17 |
| 74 | 1.94 | Br 67% | 2.69 | 1.73 | 2.58 | 2.34 |
| 75 | 1.98 | Br 75% | 2.22 | 2.52 | 2.03 | 2.26 |
| 76 | 2.01 | Br 68% | 1.80 | 1.83 | 2.20 | 1.94 |
| 77 | 2.06 | Br 75% | 1.46 | 1.88 | 2.99 | 2.11 |
| 78 | 2.09 | Br 83% | 1.43 | 2.14 | 1.84 | 1.80 |
| 79 | 2.13 | Br 79% | 0.86 | 1.20 | 1.64 | 1.23 |
| 80 | 2.18 | Br 82% | 1.78 | 1.29 | 1.78 | 1.62 |
| 81 | 2.19 | Br 81% | 1.06 | 0.85 | 1.42 | 1.11 |
| 82 | 2.25 | Br 80% | 1.09 | 0.98 | 1.21 | 1.09 |
| 83 | 2.29 | Br 78% | 0.80 | 0.91 | 1.74 | 1.15 |
| 84 | 2.30 | Br 78% | 0.91 | 1.29 | 1.88 | 1.36 |
| 85 | 2.46 | Br 88% | 1.31 | 1.31 | 1.28 | 1.30 |
| 86 | 2.50 | Br 83% | 1.35 | 1.64 | 1.32 | 1.44 |
| 87 | 2.53 | Br 91% | 1.63 | 1.43 | 1.20 | 1.42 |
| 88 | 2.57 | Br 89% | 1.70 | 1.79 | 1.57 | 1.69 |
| 89 | 2.60 | Br 83% | 1.28 | 1.66 | 1.40 | 1.45 |
| 90 | 2.61 | Br 89% | 1.82 | 1.75 | 1.22 | 1.60 |
| 91 | 2.66 | Br 91% | 1.23 | 1.82 | 1.75 | 1.60 |
| 92 | 2.74 | Br 88% | 1.41 | 1.81 | 1.60 | 1.61 |
| 93 | 2.80 | Br 84% | 1.59 | 2.04 | 1.75 | 1.79 |
| 94 | 2.94 | Br 90% | 2.30 | 1.93 | 1.54 | 1.93 |
| 95 | 2.95 | Br 85% | 1.69 | 1.66 | 1.31 | 1.55 |
| 96 | 3.00 | Br 89% | 1.43 | 1.51 | 1.71 | 1.55 |
| 97 | 3.02 | Br 86% | 1.99 | 1.84 | 1.52 | 1.78 |
| 98 | 3.06 | Br 89% | 1.35 | 1.41 | 1.21 | 1.32 |
| 99 | 3.09 | Br 92% | 1.51 | 1.36 | 1.31 | 1.40 |
| 100 | 3.15 | Br 89% | 0.81 | 1.10 | 0.90 | 0.94 |
| 101 | 3.16 | Br 93% | 1.26 | 0.88 | 0.83 | 0.99 |
| 102 | 3.20 | Br 86% | 1.44 | 1.67 | 1.01 | 1.37 |
| 103 | 3.29 | Br 87% | 0.66 | 1.05 | 0.79 | 0.83 |
| 104 | 3.35 | Br 88% | 1.12 | 0.83 | 0.96 | 0.97 |
| 105 | 3.36 | Br 85% | 0.99 | 0.80 | 0.68 | 0.83 |
| 106 | 3.37 | Br 65% | 0.87 | 0.82 | 0.83 | 0.84 |
| 107 | 3.44 | Br 67% | 0.75 | 1.03 | 0.98 | 0.92 |
| 108 | 3.49 | Br 84% | 0.95 | 0.90 | 1.09 | 0.98 |
| 109 | 3.51 | Br 85% | 0.78 | 0.55 | 1.03 | 0.79 |
| 110 | 3.55 | Br 90% | 1.00 | 0.70 | 0.74 | 0.81 |
| 111 | 3.58 | Br 87% | 0.79 | 0.92 | 1.14 | 0.95 |
| 112 | 3.61 | Br 90% | 1.05 | 1.24 | 0.91 | 1.06 |
| 113 | 3.65 | Br 92% | 1.00 | 0.72 | 1.09 | 0.94 |
| 114 | 3.70 | Br 69% | 0.69 | 0.64 | 0.58 | 0.64 |
| 115 | 3.71 | Br 80% | 1.05 | 1.01 | 0.88 | 0.98 |
| 116 | 3.79 | Br 83% | 1.02 | 0.85 | 1.01 | 0.96 |
| 117 | 3.85 | Br 59% | 0.93 | 1.41 | 0.96 | 1.10 |
| 118 | 3.87 | Br 69% | 0.83 | 0.71 | 0.95 | 0.83 |
| 119 | 3.93 | Br 53% | 0.84 | 0.67 | 0.67 | 0.73 |
| 120 | 3.96 | Br 67% | 0.79 | 0.93 | 1.10 | 0.94 |
| 121 | 4.03 | Br 50% | 0.62 | 0.89 | 0.68 | 0.73 |
| 122 | 4.14 | Cl 50% | 0.66 | 1.88 | 0.80 | 1.11 |
| 123 | 4.24 | Br 59% | 0.92 | 0.83 | 1.15 | 0.97 |
| 124 | 4.27 | Br 80% | 0.84 | 0.73 | 1.10 | 0.89 |
| 125 | 4.35 | Br 75% | 0.90 | 0.82 | 1.36 | 1.03 |
| 126 | 4.59 | Cl 62% | 1.23 | 0.65 | 1.46 | 1.11 |
| 127 | 4.69 | Br 69% | 1.01 | 0.93 | 1.06 | 1.00 |
| 128 | 5.18 | Br 80% | 0.68 | 0.71 | 0.75 | 0.71 |
| 129 | 5.20 | Br 45% | 1.06 | 0.77 | 0.83 | 0.88 |
| 130 | 5.55 | Fe 66% | 0.73 | 0.75 | 0.73 | 0.74 |
| 131 | 5.57 | Br 61% | 0.74 | 0.76 | 1.08 | 0.86 |
| 132 | 5.63 | Fe 59% | 0.58 | 0.67 | 0.61 | 0.62 |
| 133 | 5.82 | Br 53% | 0.79 | 0.74 | 0.70 | 0.74 |
| 134 | 6.04 | Fe 66% | 0.80 | 0.17 | 1.08 | 0.68 |
| 135 | 6.23 | Fe 66% | 0.49 | 1.16 | 0.42 | 0.69 |
| 136 | 6.30 | Br 34% | 0.67 | 0.77 | 0.61 | 0.68 |
| 137 | 6.39 | Fe 44% | 0.63 | 0.81 | 0.45 | 0.63 |
| 138 | 7.39 | Sc 75% | 0.79 | 0.59 | 0.70 | 0.69 |
| 139 | 7.55 | Cl 55% | 0.44 | −0.30 | 0.40 | 0.18 |
| 140 | 7.66 | Sc 78% | 0.34 | 0.38 | 0.45 | 0.39 |
| 141 | 7.81 | Sc 79% | 0.39 | 0.20 | 0.77 | 0.46 |
| 142 | 8.77 | Sc 52% | 0.57 | 0.45 | 0.47 | 0.50 |
| 143 | 8.93 | Sc 56% | 0.32 | 0.11 | 0.51 | 0.31 |
| 144 | 9.33 | Sc 52% | −0.02 | 0.42 | 0.25 | 0.22 |

Over the whole mesh, with the branches numbered by frequency at each wave vector:

| Branch | Range (THz) | Mean γ | Its standard deviation | Heat capacity at 300 K (k) | Mostly |
| --- | --- | --- | --- | --- | --- |
| 1 | 0.02i to 0.49 | 2.70 | 1.23 | 0.979 | Tl 64% |
| 2 | 0.08 to 0.53 | 2.73 | 1.14 | 0.994 | Tl 66% |
| 3 | 0.16 to 0.55 | 2.55 | 1.04 | 1.000 | Tl 69% |
| 4 | 0.32 to 0.57 | 3.26 | 1.12 | 0.999 | Tl 68% |
| 5 | 0.49 to 0.60 | 3.33 | 0.94 | 0.999 | Tl 70% |
| 6 | 0.52 to 0.63 | 3.03 | 0.86 | 0.999 | Tl 71% |
| 7 | 0.56 to 0.65 | 3.39 | 0.84 | 0.999 | Tl 72% |
| 8 | 0.60 to 0.67 | 3.37 | 0.79 | 0.999 | Tl 73% |
| 9 | 0.64 to 0.71 | 3.38 | 0.73 | 0.999 | Tl 75% |
| 10 | 0.66 to 0.72 | 3.06 | 0.68 | 0.999 | Tl 76% |
| 11 | 0.67 to 0.73 | 3.08 | 0.59 | 0.999 | Tl 78% |
| 12 | 0.70 to 0.75 | 3.16 | 0.61 | 0.999 | Tl 80% |
| 13 | 0.71 to 0.76 | 3.08 | 0.54 | 0.999 | Tl 80% |
| 14 | 0.73 to 0.78 | 3.13 | 0.56 | 0.999 | Tl 80% |
| 15 | 0.75 to 0.81 | 3.04 | 0.53 | 0.999 | Tl 81% |
| 16 | 0.77 to 0.82 | 2.99 | 0.46 | 0.999 | Tl 82% |
| 17 | 0.79 to 0.83 | 2.98 | 0.52 | 0.999 | Tl 83% |
| 18 | 0.81 to 0.86 | 2.99 | 0.57 | 0.999 | Tl 82% |
| 19 | 0.82 to 0.87 | 2.91 | 0.42 | 0.998 | Tl 82% |
| 20 | 0.84 to 0.89 | 2.85 | 0.41 | 0.998 | Tl 83% |
| 21 | 0.85 to 0.90 | 2.88 | 0.41 | 0.998 | Tl 83% |
| 22 | 0.86 to 0.92 | 2.70 | 0.41 | 0.998 | Tl 85% |
| 23 | 0.88 to 0.93 | 2.75 | 0.31 | 0.998 | Tl 85% |
| 24 | 0.90 to 0.95 | 2.62 | 0.34 | 0.998 | Tl 85% |
| 25 | 0.91 to 0.96 | 2.73 | 0.30 | 0.998 | Tl 86% |
| 26 | 0.93 to 0.98 | 2.72 | 0.32 | 0.998 | Tl 86% |
| 27 | 0.95 to 0.99 | 2.71 | 0.34 | 0.998 | Tl 87% |
| 28 | 0.97 to 1.01 | 2.65 | 0.36 | 0.998 | Tl 86% |
| 29 | 0.98 to 1.04 | 2.50 | 0.36 | 0.998 | Tl 85% |
| 30 | 1.00 to 1.05 | 2.65 | 0.37 | 0.998 | Tl 84% |
| 31 | 1.01 to 1.07 | 2.59 | 0.36 | 0.998 | Tl 83% |
| 32 | 1.02 to 1.08 | 2.44 | 0.30 | 0.998 | Tl 82% |
| 33 | 1.03 to 1.11 | 2.40 | 0.35 | 0.998 | Tl 82% |
| 34 | 1.05 to 1.12 | 2.42 | 0.35 | 0.997 | Tl 81% |
| 35 | 1.06 to 1.14 | 2.40 | 0.33 | 0.997 | Tl 78% |
| 36 | 1.08 to 1.16 | 2.33 | 0.35 | 0.997 | Tl 78% |
| 37 | 1.09 to 1.17 | 2.22 | 0.33 | 0.997 | Tl 76% |
| 38 | 1.11 to 1.19 | 2.23 | 0.27 | 0.997 | Tl 73% |
| 39 | 1.14 to 1.21 | 2.22 | 0.22 | 0.997 | Tl 68% |
| 40 | 1.16 to 1.23 | 2.20 | 0.27 | 0.997 | Tl 68% |
| 41 | 1.18 to 1.25 | 2.11 | 0.24 | 0.997 | Tl 67% |
| 42 | 1.20 to 1.27 | 2.11 | 0.26 | 0.997 | Tl 67% |
| 43 | 1.22 to 1.29 | 2.09 | 0.23 | 0.997 | Tl 65% |
| 44 | 1.24 to 1.30 | 2.02 | 0.24 | 0.997 | Tl 64% |
| 45 | 1.27 to 1.33 | 2.02 | 0.22 | 0.996 | Tl 60% |
| 46 | 1.29 to 1.36 | 2.00 | 0.23 | 0.996 | Tl 54% |
| 47 | 1.32 to 1.39 | 2.03 | 0.22 | 0.996 | Tl 51% |
| 48 | 1.35 to 1.42 | 2.19 | 0.25 | 0.996 | Br 49% |
| 49 | 1.38 to 1.45 | 2.09 | 0.27 | 0.996 | Br 49% |
| 50 | 1.42 to 1.48 | 2.05 | 0.33 | 0.996 | Br 50% |
| 51 | 1.44 to 1.51 | 2.12 | 0.28 | 0.995 | Br 50% |
| 52 | 1.46 to 1.53 | 2.33 | 0.20 | 0.995 | Br 50% |
| 53 | 1.48 to 1.55 | 2.36 | 0.21 | 0.995 | Br 49% |
| 54 | 1.51 to 1.57 | 2.35 | 0.19 | 0.995 | Br 49% |
| 55 | 1.53 to 1.59 | 2.28 | 0.21 | 0.995 | Br 49% |
| 56 | 1.55 to 1.61 | 2.30 | 0.22 | 0.995 | Br 48% |
| 57 | 1.57 to 1.63 | 2.28 | 0.20 | 0.995 | Br 49% |
| 58 | 1.60 to 1.65 | 2.17 | 0.21 | 0.994 | Br 50% |
| 59 | 1.61 to 1.67 | 2.09 | 0.22 | 0.994 | Br 48% |
| 60 | 1.63 to 1.69 | 2.08 | 0.22 | 0.994 | Br 48% |
| 61 | 1.66 to 1.70 | 2.06 | 0.25 | 0.994 | Br 48% |
| 62 | 1.68 to 1.73 | 1.95 | 0.21 | 0.994 | Br 51% |
| 63 | 1.70 to 1.74 | 1.86 | 0.19 | 0.994 | Br 55% |
| 64 | 1.73 to 1.76 | 1.91 | 0.20 | 0.994 | Br 55% |
| 65 | 1.74 to 1.79 | 1.82 | 0.23 | 0.993 | Br 59% |
| 66 | 1.76 to 1.81 | 1.76 | 0.28 | 0.993 | Br 64% |
| 67 | 1.79 to 1.83 | 1.75 | 0.30 | 0.993 | Br 71% |
| 68 | 1.81 to 1.85 | 1.81 | 0.26 | 0.993 | Br 69% |
| 69 | 1.83 to 1.88 | 1.92 | 0.23 | 0.993 | Br 72% |
| 70 | 1.84 to 1.90 | 1.97 | 0.22 | 0.993 | Br 71% |
| 71 | 1.87 to 1.93 | 1.87 | 0.20 | 0.992 | Br 72% |
| 72 | 1.90 to 1.96 | 1.95 | 0.20 | 0.992 | Br 74% |
| 73 | 1.91 to 1.99 | 1.97 | 0.21 | 0.992 | Br 72% |
| 74 | 1.94 to 2.01 | 1.94 | 0.23 | 0.992 | Br 72% |
| 75 | 1.98 to 2.04 | 1.76 | 0.22 | 0.991 | Br 76% |
| 76 | 2.00 to 2.08 | 1.80 | 0.22 | 0.991 | Br 75% |
| 77 | 2.03 to 2.11 | 1.65 | 0.24 | 0.991 | Br 76% |
| 78 | 2.05 to 2.13 | 1.61 | 0.23 | 0.991 | Br 75% |
| 79 | 2.08 to 2.18 | 1.43 | 0.17 | 0.990 | Br 76% |
| 80 | 2.11 to 2.21 | 1.44 | 0.21 | 0.990 | Br 76% |
| 81 | 2.16 to 2.25 | 1.26 | 0.13 | 0.990 | Br 76% |
| 82 | 2.23 to 2.30 | 1.29 | 0.12 | 0.989 | Br 77% |
| 83 | 2.28 to 2.35 | 1.26 | 0.07 | 0.989 | Br 77% |
| 84 | 2.30 to 2.39 | 1.30 | 0.07 | 0.988 | Br 76% |
| 85 | 2.44 to 2.47 | 1.44 | 0.13 | 0.987 | Br 85% |
| 86 | 2.48 to 2.53 | 1.57 | 0.07 | 0.987 | Br 87% |
| 87 | 2.51 to 2.54 | 1.47 | 0.07 | 0.986 | Br 88% |
| 88 | 2.54 to 2.60 | 1.53 | 0.10 | 0.986 | Br 86% |
| 89 | 2.57 to 2.63 | 1.61 | 0.07 | 0.986 | Br 88% |
| 90 | 2.61 to 2.65 | 1.56 | 0.08 | 0.985 | Br 87% |
| 91 | 2.65 to 2.68 | 1.56 | 0.05 | 0.985 | Br 86% |
| 92 | 2.73 to 2.77 | 1.63 | 0.04 | 0.984 | Br 85% |
| 93 | 2.76 to 2.83 | 1.73 | 0.09 | 0.983 | Br 85% |
| 94 | 2.86 to 2.94 | 1.80 | 0.08 | 0.982 | Br 86% |
| 95 | 2.91 to 2.96 | 1.69 | 0.12 | 0.982 | Br 87% |
| 96 | 2.93 to 3.01 | 1.64 | 0.11 | 0.981 | Br 87% |
| 97 | 3.00 to 3.06 | 1.59 | 0.15 | 0.981 | Br 89% |
| 98 | 3.03 to 3.09 | 1.22 | 0.17 | 0.980 | Br 91% |
| 99 | 3.08 to 3.15 | 1.21 | 0.14 | 0.980 | Br 90% |
| 100 | 3.13 to 3.19 | 1.11 | 0.08 | 0.979 | Br 89% |
| 101 | 3.16 to 3.22 | 1.18 | 0.09 | 0.979 | Br 87% |
| 102 | 3.19 to 3.27 | 1.15 | 0.09 | 0.978 | Br 88% |
| 103 | 3.26 to 3.33 | 0.82 | 0.07 | 0.977 | Br 84% |
| 104 | 3.33 to 3.38 | 0.93 | 0.07 | 0.976 | Br 78% |
| 105 | 3.35 to 3.41 | 0.91 | 0.07 | 0.976 | Br 79% |
| 106 | 3.37 to 3.44 | 0.94 | 0.07 | 0.976 | Br 82% |
| 107 | 3.41 to 3.46 | 0.90 | 0.05 | 0.975 | Br 80% |
| 108 | 3.43 to 3.51 | 0.89 | 0.06 | 0.975 | Br 80% |
| 109 | 3.49 to 3.54 | 0.89 | 0.08 | 0.974 | Br 86% |
| 110 | 3.52 to 3.58 | 0.86 | 0.07 | 0.974 | Br 87% |
| 111 | 3.55 to 3.64 | 0.99 | 0.08 | 0.973 | Br 87% |
| 112 | 3.61 to 3.66 | 0.94 | 0.07 | 0.972 | Br 88% |
| 113 | 3.63 to 3.70 | 0.92 | 0.08 | 0.972 | Br 88% |
| 114 | 3.68 to 3.73 | 0.89 | 0.09 | 0.971 | Br 79% |
| 115 | 3.71 to 3.77 | 0.90 | 0.07 | 0.971 | Br 74% |
| 116 | 3.78 to 3.83 | 0.96 | 0.03 | 0.970 | Br 75% |
| 117 | 3.81 to 3.87 | 1.01 | 0.06 | 0.969 | Br 68% |
| 118 | 3.85 to 3.91 | 0.91 | 0.06 | 0.968 | Br 72% |
| 119 | 3.92 to 3.96 | 0.79 | 0.03 | 0.968 | Br 55% |
| 120 | 3.96 to 4.00 | 0.79 | 0.10 | 0.967 | Br 59% |
| 121 | 4.02 to 4.06 | 0.78 | 0.06 | 0.966 | Br 56% |
| 122 | 4.12 to 4.18 | 1.14 | 0.05 | 0.964 | Cl 50% |
| 123 | 4.21 to 4.27 | 0.96 | 0.07 | 0.963 | Br 69% |
| 124 | 4.25 to 4.30 | 0.97 | 0.08 | 0.962 | Br 69% |
| 125 | 4.28 to 4.38 | 0.98 | 0.04 | 0.961 | Br 68% |
| 126 | 4.59 to 4.66 | 1.14 | 0.02 | 0.956 | Cl 58% |
| 127 | 4.65 to 4.73 | 0.99 | 0.04 | 0.954 | Br 67% |
| 128 | 5.12 to 5.19 | 0.78 | 0.05 | 0.945 | Br 63% |
| 129 | 5.19 to 5.23 | 0.81 | 0.05 | 0.944 | Br 64% |
| 130 | 5.52 to 5.56 | 0.83 | 0.04 | 0.937 | Br 49% |
| 131 | 5.57 to 5.62 | 0.76 | 0.05 | 0.936 | Fe 48% |
| 132 | 5.63 to 5.73 | 0.64 | 0.02 | 0.934 | Fe 58% |
| 133 | 5.81 to 5.90 | 0.74 | 0.01 | 0.930 | Br 50% |
| 134 | 5.98 to 6.05 | 0.67 | 0.01 | 0.926 | Fe 67% |
| 135 | 6.22 to 6.32 | 0.69 | 0.01 | 0.920 | Fe 50% |
| 136 | 6.29 to 6.38 | 0.67 | 0.03 | 0.918 | Br 34% |
| 137 | 6.39 to 6.53 | 0.61 | 0.02 | 0.916 | Fe 58% |
| 138 | 7.36 to 7.44 | 0.63 | 0.04 | 0.891 | Sc 66% |
| 139 | 7.55 to 7.64 | 0.26 | 0.04 | 0.886 | Cl 42% |
| 140 | 7.62 to 7.71 | 0.38 | 0.03 | 0.884 | Sc 75% |
| 141 | 7.81 to 7.98 | 0.43 | 0.02 | 0.877 | Sc 75% |
| 142 | 8.78 to 8.84 | 0.53 | 0.01 | 0.850 | Sc 52% |
| 143 | 8.92 to 8.99 | 0.29 | 0.01 | 0.845 | Sc 56% |
| 144 | 9.33 to 9.46 | 0.23 | 0.01 | 0.831 | Sc 52% |

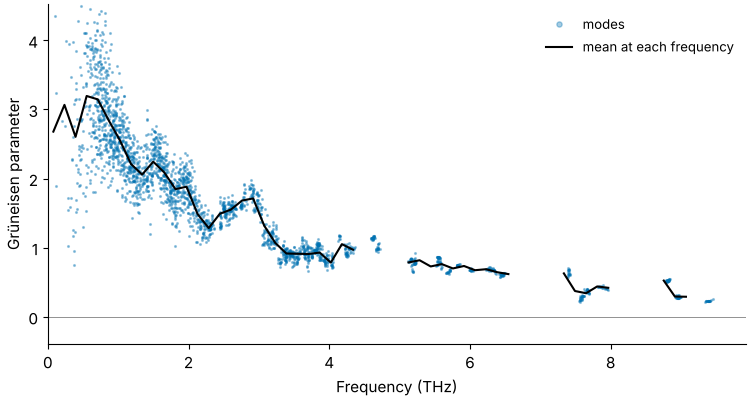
The volume Grüneisen parameters of 2,500 modes of S1085 picked at random from the mesh, of which 12 lie outside the plot. A positive one softens as the crystal swells. Modes with a negative one hold 0.0% of the heat capacity at 300 K.

#### Expansion to first order

Warming at a fixed cell builds up a thermal pressure, positive in compression, whose slope with temperature is Σ c·γᵢ/V over the modes, where c is a mode's heat capacity. Letting the cell yield turns that into α = S·Σ c·γ/V. At 300 K, Cv = 2.9357 k per atom and V = 31.514 Å³ per atom, so Cv/V = 1.2861 MPa/K.

| Direction | γ, weighted by heat capacity | Thermal pressure's slope (MPa/K) | α (10⁻⁶/K) |
| --- | --- | --- | --- |
| xx | 1.732 | 2.227 | 44.14 |
| yy | 1.720 | 2.213 | 33.17 |
| zz | 1.932 | 2.485 | 48.24 |
| yz | −0.034 | −0.044 | −14.73 |
| xz | 0.170 | 0.218 | 55.26 |
| xy | 0.210 | 0.270 | −6.45 |

The first three add up to a volume coefficient of 125.6×10⁻⁶/K, and the shears are engineering strains. The tensor's principal values are 18.0, 32.3, 75.3×10⁻⁶/K. Zero-point motion alone swells the static cell by 0.55% in volume. The heat capacity at constant pressure adds T·V·α·C·α, which is 0.2072 k per atom at 300 K.

| T (K) | γ = αBV/Cv | α along a (10⁻⁶/K) | along b | along c | α volume | Volume over the static one (%) | Cp (J/(K mol of atoms)) |
| --- | --- | --- | --- | --- | --- | --- | --- |
| 30 | 2.290 | 26.44 | 18.36 | 38.66 | 76.09 | 0.658 | 11.303 |
| 40 | 2.154 | 31.18 | 22.28 | 43.88 | 89.55 | 0.742 | 14.185 |
| 50 | 2.060 | 34.36 | 24.89 | 47.17 | 98.48 | 0.836 | 16.352 |
| 75 | 1.924 | 38.82 | 28.43 | 51.62 | 110.85 | 1.100 | 19.832 |
| 100 | 1.854 | 40.99 | 30.05 | 53.78 | 116.76 | 1.385 | 21.805 |
| 125 | 1.814 | 42.17 | 30.90 | 54.99 | 119.98 | 1.681 | 23.034 |
| 150 | 1.789 | 42.88 | 31.39 | 55.75 | 121.90 | 1.984 | 23.864 |
| 200 | 1.761 | 43.65 | 31.91 | 56.57 | 123.97 | 2.599 | 24.926 |
| 250 | 1.748 | 44.02 | 32.16 | 56.99 | 124.98 | 3.222 | 25.612 |
| 300 | 1.740 | 44.23 | 32.30 | 57.23 | 125.55 | 3.848 | 26.131 |
| 350 | 1.735 | 44.36 | 32.39 | 57.38 | 125.90 | 4.477 | 26.565 |
| 400 | 1.732 | 44.44 | 32.44 | 57.48 | 126.13 | 5.107 | 26.952 |

Under 30 K the mesh is too coarse for the few modes that count. By 450 K the strain from warming has passed 1.7% in the mean or 3% in one direction, and a theory of first order gives no value.

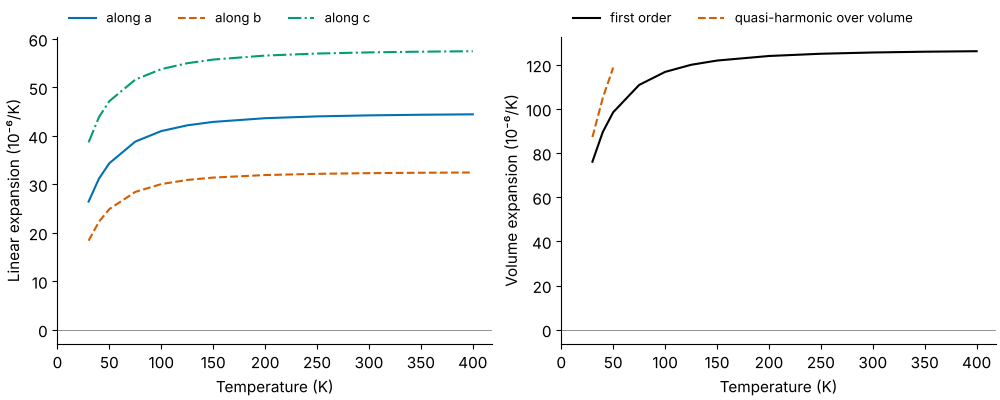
The coefficients of thermal expansion of S1085, along the conventional cell's axes to first order (left) and of its volume (right). The first-order curves end before the strain from warming passes 1.7% in the mean or 3% in one direction. The quasi-harmonic curve ends where its least free energy leaves the volumes in the fit, or at 1,000 K.

#### The quasi-harmonic approximation over volume

At each of these volumes the cell's shape and the atoms were relaxed in the static potential, and the phonons were calculated again. Energies are in meV per atom, the static one being measured from the static minimum.

| Change (%) | Volume (Å³/atom) | Static energy | Static pressure (GPa) | Lowest mode (THz) | Mean (THz) | Phonons' free energy at 0 K | 300 K | 600 K | 900 K | In the fit |
| --- | --- | --- | --- | --- | --- | --- | --- | --- | --- | --- |
| −3.5 | 30.411 | 2.31 | 0.694 | 0.03i | 2.687 | 16.67 | −83.98 | −276.82 | −509.93 | yes |
| −2.0 | 30.884 | 0.73 | 0.380 | 0.02i | 2.645 | 16.41 | −85.39 | −279.60 | −514.09 | yes |
| −1.0 | 31.199 | 0.18 | 0.184 | 0.02i | 2.615 | 16.23 | −86.48 | −281.75 | −517.31 | yes |
| 0.0 | 31.514 | 0.00 | 0.000 | 0.02i | 2.586 | 16.04 | −87.68 | −284.13 | −520.87 | yes |
| 1.0 | 31.829 | 0.17 | −0.173 | 0.03i | 2.555 | 15.85 | −89.10 | −286.95 | −525.09 | yes |
| 2.0 | 32.144 | 0.67 | −0.333 | 0.02i | 2.533 | 15.72 | −89.87 | −288.47 | −527.37 | no |
| 3.5 | 32.617 | 1.99 | −0.558 | 0.03i | 2.494 | 15.47 | −91.62 | −291.94 | −532.57 | no |
| 5.0 | 33.090 | 3.94 | −0.760 | 0.02i | 2.459 | 15.26 | −93.25 | −295.19 | −537.43 | no |
| 7.0 | 33.720 | 7.41 | −0.993 | 0.06i | 2.412 | 14.96 | −95.78 | −300.18 | −544.90 | no |
| 9.5 | 34.508 | 12.87 | −1.221 | 0.04i | 2.370 | 14.70 | −97.72 | −304.05 | −550.70 | no |

Modes that are imaginary or under 0.1 THz are left out of the sums, and take their entropy with them. So the fit uses the longest run of volumes round the static one in which a real lowest mode keeps a third of its frequency, the share that is left out changes by under 0.05%, the cell relaxed, and the results lie on smooth curves.

The static energy is fitted by a third-order Birch–Murnaghan curve, which gives the calculated pressures within 0.01 GPa, and the phonons' free energy by a parabola, which misses it at 300 K by at most 0.031 meV per atom. Their sum F is least at the equilibrium volume. There B = V·∂²F/∂V², α = (∂s/∂V)/B with s the entropy, and Cp = Cv + T·V·B·α².

| T (K) | Volume (Å³/atom) | B (GPa) | α volume (10⁻⁶/K) | The same to first order | Cp (J/(K mol of atoms)) |
| --- | --- | --- | --- | --- | --- |
| 0 | 31.6875 | 17.2 | 0.0 | 0.0 | 0.000 |
| 50 | 31.7942 | 16.1 | 118.7 | 98.5 | 16.496 |

By 75 K the least free energy has left the volumes in the fit, and no value is given.

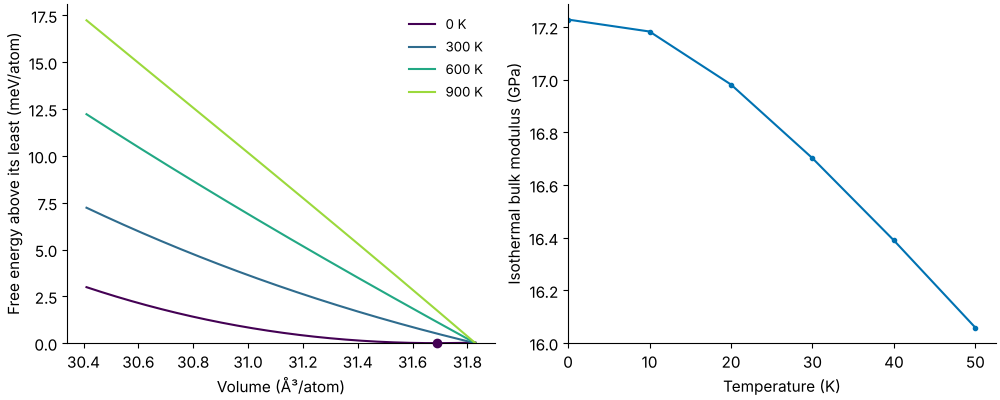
The fitted quasi-harmonic free energy of S1085 against volume, each curve measured from its own lowest value, with a dot on each minimum that lies inside the range (left). The bulk modulus is the curvature at the minimum (right).

#### Error bars

The first-order calculation was repeated with a supercell of 144 atoms, a mesh of 6×6×6 and strains of ±1.0%. Its lowest mode is 0.22i THz. At 300 K the two runs give the following.

| Run | α along a (10⁻⁶/K) | along b | along c | α volume | γ = αBV/Cv | Static B (GPa) | Cp (J/(K mol of atoms)) | Entropy (J/(K mol of atoms)) |
| --- | --- | --- | --- | --- | --- | --- | --- | --- |
| Main | 44.23 | 32.30 | 57.23 | 125.55 | 1.74 | 17.82 | 26.13 | 53.68 |
| Repeated | 20.85 | 32.55 | 64.07 | 113.39 | 1.57 | 17.82 | 25.89 | 53.71 |

| Value | Source | Arithmetic | Change |
| --- | --- | --- | --- |
| Volume expansion, first order (10⁻⁶/K) | supercell, mesh and strain | 113.39 − 125.55 | −12.16 |
| Grüneisen parameter, αBV/Cv | supercell, mesh and strain | 1.57 − 1.74 | −0.17 |
| Cp (J/(K mol of atoms)) | supercell, mesh and strain | 25.89 − 26.13 | −0.24 |
| Cp (J/(K mol of atoms)) | the expansion's bar | 2 × 12.16/125.55 × 1.72, which is Cp − Cv | 0.33 |
| Vibrational entropy (J/(K mol of atoms)) | supercell, mesh and strain | 53.71 − 53.68 | 0.03 |
| Static bulk modulus (GPa) | supercell, mesh and strain | 17.82 − 17.82 | 0.00 |

A value's bar is the root of the sum of the squares of its changes, and at least one in the last place that is printed.

### The polymorph's values

| At 300 K | Value | Error bar | The bar covers |
| --- | --- | --- | --- |
| Volume expansion, first order (10⁻⁶/K) | 125.6 | ±12.2 | supercell, mesh and strain |
| Grüneisen parameter, αBV/Cv | 1.74 | ±0.17 | supercell, mesh and strain |
| Cp (J/(K mol of atoms)) | 26.13 | ±0.41 | supercell, mesh and strain; the expansion's bar |
| Vibrational entropy (J/(K mol of atoms)) | 53.68 | ±0.03 | supercell, mesh and strain |
| Static bulk modulus (GPa) | 17.8 | ±0.1 | supercell, mesh and strain |
| Cp (J/(g K)) | 0.227 | ±0.004 | supercell, mesh and strain; the expansion's bar |
| Debye temperature of the hot limit, from the mean square frequency (K) | 200 | not calculated | nothing |

The linear expansion of S1085 at 300 K, to first order and in 10⁻⁶/K, is:

| Run | Along a | Along b | Along c | Least principal value | Middle | Greatest |
| --- | --- | --- | --- | --- | --- | --- |
| Main | 44.2 | 32.3 | 57.2 | 18.0 | 32.3 | 75.3 |
| Repeated with other settings | 20.9 | 32.6 | 64.1 | 10.3 | 32.6 | 70.5 |

As a test, six supercells were drawn from the harmonic phonons' own distribution of displacements, with zero-point motion. This is the rms force that the harmonic constants miss in them, as a share of the whole, at the first of 100, 300 and 600 K where it passes 40%. A large share need not shift an element's mean frequency much.

| T (K) | All atoms of S1085 | Cl | Sc | Fe | Br | Tl |
| --- | --- | --- | --- | --- | --- | --- |
| 300 | 42% | 38% | 29% | 38% | 40% | 53% |

No bar covers anharmonicity beyond the quasi-harmonic level or the functional's error. For S1085 the route over volume gave too little to compare with, so the expansion's bar lacks the two theories' difference, which may be its largest part. With the force constants interpolated between the supercell's own wave vectors, S1085 has imaginary modes down to 0.02i THz, which are left out of any sum that meets them. They may be artefacts of that interpolation. The potential has no spins, so magnetic order, its heat capacity and its coupling to the lattice are left out. In S1085 42% of the rms force at 300 K isn't harmonic, so its values at that temperature and above are rough. No separate long-range electric term is added to the phonons, so the splitting of longitudinal from transverse optical modes is missing at Γ and rough near it. Values above room temperature assume that the phase survives.

## Thermal conductivity of the lattice of polymorph S1085

The phonons here are calculated in the learned interatomic potential that was used for the structure search.

Phonons carry heat in two ways. Each mode travels as a particle until it is scattered, which gives κ = Σ c·v·v·τ/V from its heat capacity c, group velocity v and lifetime τ. Where branches lie closer together than their widths, heat also passes between them like a wave. That second part, the coherence, comes from the terms of the Green–Kubo formula that join two different branches at one wave vector, each weighted by a Lorentzian of their difference in frequency with the sum of their widths. It is negligible in simple crystals, but its share grows with temperature, and it can dominate in large or soft cells. Both need the modes' widths, and so the cubic part of the energy.

### Polymorph S1085

The structure (48 atoms in the primitive cell) is at rest in the potential, and its harmonic constants come from a supercell of 192 atoms.

#### How anharmonic it is

Six supercells were drawn at each temperature from the harmonic phonons' own distribution of displacements, with zero-point motion and without modes under 0.3 THz. The measure is the rms of the force that the harmonic constants miss, over the rms of the whole force. Perturbation theory is taken here to be rough where that passes 0.4.

| T (K) | All atoms | Cl | Sc | Fe | Br | Tl |
| --- | --- | --- | --- | --- | --- | --- |
| 100 | 0.232 | 0.200 | 0.185 | 0.227 | 0.231 | 0.312 |
| 300 | 0.419 | 0.376 | 0.295 | 0.375 | 0.399 | 0.535 |
| 600 | 0.662 | 0.531 | 0.450 | 0.491 | 0.650 | 0.757 |

#### Third-order force constants

Each atom of the primitive cell was moved by ±0.03 Å along each axis, together with each atom within 6.93 Å of it, in a supercell of 192 atoms. That took 80,136 supercells. From the force F on a third atom, Φ = −[F(+,+) − F(+,−) − F(−,+) + F(−,−)]/(4h²), where h is the step. The constants were kept for the 49,596 ordered sets of three atoms, the first in the primitive cell, that all lie within that range of one another. They should not depend on the order of the three, and averaging over the orders changed them by 6.01%. They should also sum to zero over any one atom, since moving the whole crystal costs nothing. The cut-off breaks that rule slightly, and restoring it changed them by 2.23%.

#### Widths

A mode decays into two others, or merges with one, at a rate given by the golden rule, and its width is that rate over 2π. The sum runs over a mesh of 100 wave vectors, of which 51 are distinct, with tetrahedra for the conservation of energy. Natural isotopes add a width that doesn't depend on temperature. Widths here are full widths in THz, and a lifetime is τ = 1/(2π × width). These are the optical modes at Γ. The rule fails for a mode that is wider than its frequency, and overstates the isotopes' width in a flat branch. No separate long-range electric term is added to the phonons, so the splitting of longitudinal from transverse optical modes is missing at Γ and rough near it.

| Mode | THz | Width at 100 K | 300 K | 600 K | From isotopes | Lifetime at 300 K (ps) |
| --- | --- | --- | --- | --- | --- | --- |
| 4 | 0.31 | 0.0674 | 0.2056 | overdamped | 0.0000 | 0.774 |
| 5 | 0.52 | 0.0349 | 0.1071 | 0.2147 | 0.0000 | 1.49 |
| 6 | 0.54 | 0.0815 | 0.2499 | 0.5008 | 0.0000 | 0.637 |
| 7 | 0.59 | 0.0537 | 0.1652 | 0.3312 | 0.0000 | 0.963 |
| 8 | 0.64 | 0.0568 | 0.1741 | 0.3489 | 0.0000 | 0.914 |
| 9 | 0.66 | 0.0793 | 0.2430 | 0.4870 | 0.0000 | 0.655 |
| 10 | 0.67 | 0.0563 | 0.1726 | 0.3460 | 0.0000 | 0.922 |
| 11 | 0.70 | 0.0622 | 0.1908 | 0.3823 | 0.0000 | 0.834 |
| 12 | 0.71 | 0.0534 | 0.1644 | 0.3295 | 0.0000 | 0.968 |
| 13 | 0.74 | 0.0687 | 0.2106 | 0.4220 | 0.0000 | 0.756 |
| 14 | 0.76 | 0.0518 | 0.1595 | 0.3198 | 0.0000 | 0.998 |
| 15 | 0.78 | 0.0419 | 0.1290 | 0.2587 | 0.0000 | 1.23 |
| 16 | 0.79 | 0.0555 | 0.1711 | 0.3430 | 0.0000 | 0.930 |
| 17 | 0.82 | 0.0476 | 0.1462 | 0.2931 | 0.0000 | 1.09 |
| 18 | 0.83 | 0.0486 | 0.1495 | 0.2998 | 0.0000 | 1.06 |
| 19 | 0.84 | 0.0664 | 0.2036 | 0.4080 | 0.0000 | 0.782 |
| 20 | 0.86 | 0.0509 | 0.1566 | 0.3139 | 0.0000 | 1.02 |
| 21 | 0.87 | 0.0636 | 0.1951 | 0.3909 | 0.0000 | 0.816 |
| 22 | 0.89 | 0.0663 | 0.2034 | 0.4076 | 0.0000 | 0.782 |
| 23 | 0.91 | 0.0442 | 0.1366 | 0.2740 | 0.0000 | 1.16 |
| 24 | 0.92 | 0.0392 | 0.1207 | 0.2420 | 0.0000 | 1.32 |
| 25 | 0.94 | 0.0537 | 0.1648 | 0.3303 | 0.0000 | 0.966 |
| 26 | 0.95 | 0.0568 | 0.1739 | 0.3484 | 0.0000 | 0.915 |
| 27 | 0.96 | 0.0436 | 0.1341 | 0.2689 | 0.0000 | 1.19 |
| 28 | 0.99 | 0.0452 | 0.1393 | 0.2793 | 0.0000 | 1.14 |
| 29 | 1.00 | 0.1089 | 0.3321 | 0.6652 | 0.0000 | 0.479 |
| 30 | 1.01 | 0.0516 | 0.1583 | 0.3173 | 0.0000 | 1.00 |
| 31 | 1.02 | 0.0848 | 0.2590 | 0.5188 | 0.0001 | 0.614 |
| 32 | 1.04 | 0.0641 | 0.1957 | 0.3922 | 0.0000 | 0.813 |
| 33 | 1.06 | 0.0686 | 0.2100 | 0.4207 | 0.0001 | 0.758 |
| 34 | 1.07 | 0.0544 | 0.1672 | 0.3352 | 0.0000 | 0.951 |
| 35 | 1.10 | 0.0876 | 0.2676 | 0.5361 | 0.0001 | 0.595 |
| 36 | 1.14 | 0.0574 | 0.1759 | 0.3524 | 0.0000 | 0.905 |
| 37 | 1.16 | 0.0801 | 0.2446 | 0.4900 | 0.0001 | 0.651 |
| 38 | 1.17 | 0.1013 | 0.3079 | 0.6165 | 0.0001 | 0.517 |
| 39 | 1.18 | 0.0674 | 0.2058 | 0.4123 | 0.0001 | 0.773 |
| 40 | 1.19 | 0.0533 | 0.1638 | 0.3283 | 0.0001 | 0.972 |
| 41 | 1.21 | 0.0714 | 0.2179 | 0.4365 | 0.0001 | 0.730 |
| 42 | 1.25 | 0.0832 | 0.2568 | 0.5151 | 0.0001 | 0.620 |
| 43 | 1.26 | 0.0780 | 0.2395 | 0.4800 | 0.0001 | 0.664 |
| 44 | 1.28 | 0.0636 | 0.1943 | 0.3893 | 0.0001 | 0.819 |
| 45 | 1.30 | 0.1356 | 0.4105 | 0.8217 | 0.0002 | 0.388 |
| 46 | 1.32 | 0.1231 | 0.3730 | 0.7467 | 0.0002 | 0.427 |
| 47 | 1.38 | 0.1863 | 0.5628 | 1.1264 | 0.0002 | 0.283 |
| 48 | 1.39 | 0.1301 | 0.3940 | 0.7887 | 0.0002 | 0.404 |
| 49 | 1.40 | 0.1605 | 0.4837 | 0.9679 | 0.0002 | 0.329 |
| 50 | 1.46 | 0.0879 | 0.2670 | 0.5348 | 0.0001 | 0.596 |
| 51 | 1.47 | 0.1449 | 0.4366 | 0.8735 | 0.0003 | 0.364 |
| 52 | 1.52 | 0.1406 | 0.4246 | 0.8498 | 0.0002 | 0.375 |
| 53 | 1.52 | 0.0991 | 0.3007 | 0.6020 | 0.0002 | 0.529 |
| 54 | 1.53 | 0.1206 | 0.3644 | 0.7294 | 0.0003 | 0.436 |
| 55 | 1.57 | 0.1110 | 0.3366 | 0.6738 | 0.0003 | 0.472 |
| 56 | 1.59 | 0.1151 | 0.3469 | 0.6941 | 0.0002 | 0.459 |
| 57 | 1.61 | 0.1026 | 0.3108 | 0.6224 | 0.0002 | 0.512 |
| 58 | 1.63 | 0.1436 | 0.4346 | 0.8699 | 0.0005 | 0.366 |
| 59 | 1.63 | 0.0988 | 0.2983 | 0.5969 | 0.0002 | 0.533 |
| 60 | 1.65 | 0.1132 | 0.3422 | 0.6850 | 0.0004 | 0.465 |
| 61 | 1.67 | 0.1262 | 0.3818 | 0.7642 | 0.0002 | 0.417 |
| 62 | 1.70 | 0.1208 | 0.3647 | 0.7299 | 0.0004 | 0.436 |
| 63 | 1.72 | 0.0901 | 0.2722 | 0.5449 | 0.0003 | 0.584 |
| 64 | 1.72 | 0.1277 | 0.3865 | 0.7737 | 0.0005 | 0.411 |
| 65 | 1.76 | 0.0971 | 0.2936 | 0.5877 | 0.0002 | 0.542 |
| 66 | 1.77 | 0.0841 | 0.2544 | 0.5094 | 0.0005 | 0.624 |
| 67 | 1.80 | 0.1478 | 0.4433 | 0.8867 | 0.0010 | 0.358 |
| 68 | 1.82 | 0.1300 | 0.3920 | 0.7845 | 0.0005 | 0.406 |
| 69 | 1.83 | 0.1070 | 0.3228 | 0.6460 | 0.0008 | 0.492 |
| 70 | 1.84 | 0.1042 | 0.3151 | 0.6308 | 0.0004 | 0.504 |
| 71 | 1.90 | 0.1086 | 0.3275 | 0.6555 | 0.0005 | 0.485 |
| 72 | 1.91 | 0.0990 | 0.3000 | 0.6006 | 0.0005 | 0.530 |
| 73 | 1.92 | 0.0958 | 0.2899 | 0.5803 | 0.0005 | 0.548 |
| 74 | 1.94 | 0.1008 | 0.3073 | 0.6157 | 0.0004 | 0.517 |
| 75 | 1.98 | 0.1082 | 0.3279 | 0.6566 | 0.0007 | 0.484 |
| 76 | 2.01 | 0.1297 | 0.3920 | 0.7846 | 0.0006 | 0.405 |
| 77 | 2.06 | 0.1754 | 0.5257 | 1.0514 | 0.0006 | 0.302 |
| 78 | 2.09 | 0.1165 | 0.3500 | 0.7002 | 0.0009 | 0.454 |
| 79 | 2.13 | 0.1328 | 0.3972 | 0.7942 | 0.0006 | 0.400 |
| 80 | 2.18 | 0.1651 | 0.4956 | 0.9914 | 0.0011 | 0.320 |
| 81 | 2.19 | 0.1386 | 0.4145 | 0.8290 | 0.0006 | 0.383 |
| 82 | 2.25 | 0.1489 | 0.4439 | 0.8874 | 0.0019 | 0.357 |
| 83 | 2.29 | 0.1531 | 0.4583 | 0.9165 | 0.0010 | 0.346 |
| 84 | 2.30 | 0.1378 | 0.4129 | 0.8258 | 0.0026 | 0.383 |
| 85 | 2.46 | 0.1416 | 0.4226 | 0.8450 | 0.0039 | 0.373 |
| 86 | 2.50 | 0.1230 | 0.3675 | 0.7348 | 0.0031 | 0.429 |
| 87 | 2.53 | 0.1291 | 0.3868 | 0.7737 | 0.0052 | 0.406 |
| 88 | 2.57 | 0.1308 | 0.3893 | 0.7782 | 0.0053 | 0.403 |
| 89 | 2.60 | 0.1174 | 0.3560 | 0.7134 | 0.0018 | 0.445 |
| 90 | 2.61 | 0.1329 | 0.3978 | 0.7955 | 0.0011 | 0.399 |
| 91 | 2.66 | 0.1020 | 0.3080 | 0.6167 | 0.0072 | 0.505 |
| 92 | 2.74 | 0.1006 | 0.3006 | 0.6010 | 0.0041 | 0.522 |
| 93 | 2.80 | 0.1160 | 0.3470 | 0.6939 | 0.0053 | 0.452 |
| 94 | 2.94 | 0.0817 | 0.2429 | 0.4856 | 0.0038 | 0.645 |
| 95 | 2.95 | 0.0820 | 0.2435 | 0.4867 | 0.0015 | 0.649 |
| 96 | 3.00 | 0.0884 | 0.2613 | 0.5220 | 0.0010 | 0.607 |
| 97 | 3.02 | 0.0904 | 0.2677 | 0.5348 | 0.0102 | 0.573 |
| 98 | 3.06 | 0.0811 | 0.2419 | 0.4837 | 0.0030 | 0.650 |
| 99 | 3.09 | 0.0904 | 0.2688 | 0.5373 | 0.0005 | 0.591 |
| 100 | 3.15 | 0.0931 | 0.2751 | 0.5495 | 0.0036 | 0.571 |
| 101 | 3.16 | 0.0780 | 0.2315 | 0.4626 | 0.0018 | 0.682 |
| 102 | 3.20 | 0.0853 | 0.2563 | 0.5131 | 0.0057 | 0.607 |
| 103 | 3.29 | 0.0585 | 0.1733 | 0.3464 | 0.0044 | 0.895 |
| 104 | 3.35 | 0.0778 | 0.2308 | 0.4612 | 0.0038 | 0.678 |
| 105 | 3.36 | 0.0806 | 0.2388 | 0.4772 | 0.0047 | 0.654 |
| 106 | 3.37 | 0.0867 | 0.2588 | 0.5174 | 0.0073 | 0.598 |
| 107 | 3.44 | 0.0703 | 0.2091 | 0.4179 | 0.0064 | 0.739 |
| 108 | 3.49 | 0.0820 | 0.2444 | 0.4886 | 0.0017 | 0.647 |
| 109 | 3.51 | 0.0712 | 0.2129 | 0.4258 | 0.0033 | 0.736 |
| 110 | 3.55 | 0.0553 | 0.1653 | 0.3306 | 0.0054 | 0.933 |
| 111 | 3.58 | 0.0715 | 0.2133 | 0.4266 | 0.0011 | 0.742 |
| 112 | 3.61 | 0.0678 | 0.2045 | 0.4094 | 0.0042 | 0.763 |
| 113 | 3.65 | 0.0689 | 0.2042 | 0.4081 | 0.0090 | 0.747 |
| 114 | 3.70 | 0.0843 | 0.2442 | 0.4868 | 0.0124 | 0.620 |
| 115 | 3.71 | 0.0614 | 0.1881 | 0.3773 | 0.0052 | 0.823 |
| 116 | 3.79 | 0.0664 | 0.1970 | 0.3939 | 0.0079 | 0.777 |
| 117 | 3.85 | 0.0959 | 0.2814 | 0.5617 | 0.0141 | 0.539 |
| 118 | 3.87 | 0.0658 | 0.1915 | 0.3818 | 0.0043 | 0.813 |
| 119 | 3.93 | 0.0654 | 0.1916 | 0.3824 | 0.0281 | 0.725 |
| 120 | 3.96 | 0.0738 | 0.2184 | 0.4364 | 0.0061 | 0.709 |
| 121 | 4.03 | 0.0628 | 0.1876 | 0.3753 | 0.0381 | 0.705 |
| 122 | 4.14 | 0.0942 | 0.2730 | 0.5443 | 0.0902 | 0.438 |
| 123 | 4.24 | 0.0594 | 0.1740 | 0.3473 | 0.0335 | 0.767 |
| 124 | 4.27 | 0.0588 | 0.1732 | 0.3460 | 0.0216 | 0.817 |
| 125 | 4.35 | 0.0618 | 0.1834 | 0.3666 | 0.0121 | 0.814 |
| 126 | 4.59 | 0.0875 | 0.2511 | 0.5001 | 0.0000 | 0.634 |
| 127 | 4.69 | 0.0667 | 0.2007 | 0.4019 | 0.0234 | 0.710 |
| 128 | 5.18 | 0.0823 | 0.2465 | 0.4933 | 0.0075 | 0.627 |
| 129 | 5.20 | 0.0723 | 0.2214 | 0.4443 | 0.0515 | 0.583 |
| 130 | 5.55 | 0.0809 | 0.2256 | 0.4480 | 0.0059 | 0.688 |
| 131 | 5.57 | 0.0717 | 0.2051 | 0.4086 | 0.0000 | 0.776 |
| 132 | 5.63 | 0.0687 | 0.1936 | 0.3849 | 0.0000 | 0.822 |
| 133 | 5.82 | 0.0461 | 0.1334 | 0.2660 | 0.0462 | 0.887 |
| 134 | 6.04 | 0.0879 | 0.2435 | 0.4831 | 0.0559 | 0.532 |
| 135 | 6.23 | 0.0512 | 0.1416 | 0.2810 | 0.0052 | 1.08 |
| 136 | 6.30 | 0.0889 | 0.2598 | 0.5191 | 0.0088 | 0.593 |
| 137 | 6.39 | 0.0639 | 0.1777 | 0.3528 | 0.0000 | 0.896 |
| 138 | 7.39 | 0.0444 | 0.1218 | 0.2414 | 0.0086 | 1.22 |
| 139 | 7.55 | 0.0734 | 0.1878 | 0.3692 | 0.0040 | 0.830 |
| 140 | 7.66 | 0.0364 | 0.0955 | 0.1883 | 0.0024 | 1.62 |
| 141 | 7.81 | 0.0240 | 0.0638 | 0.1260 | 0.0000 | 2.49 |
| 142 | 8.77 | 0.0208 | 0.0585 | 0.1162 | 0.0000 | 2.72 |
| 143 | 8.93 | 0.0722 | 0.1824 | 0.3580 | 0.0413 | 0.711 |
| 144 | 9.33 | 0.0412 | 0.1077 | 0.2121 | 0.0000 | 1.48 |

Over the whole mesh at 300 K, with the branches numbered by frequency and the means weighted by heat capacity:

| Branch | Mean THz | Heat capacity (kJ/(m³ K)) | Mean speed (km/s) | Mean width (THz) | Particle conductivity (mW/(m K)) |
| --- | --- | --- | --- | --- | --- |
| 1 | 0.35 | 8.8 | 0.794 | 0.0887 | 6.0 |
| 2 | 0.41 | 9.0 | 0.668 | 0.0995 | 5.1 |
| 3 | 0.47 | 9.0 | 0.474 | 0.1325 | 1.1 |
| 4 | 0.51 | 9.1 | 0.419 | 0.1457 | 2.1 |
| 5 | 0.55 | 9.1 | 0.247 | 0.1721 | 0.3 |
| 6 | 0.58 | 9.1 | 0.264 | 0.1561 | 0.3 |
| 7 | 0.61 | 9.1 | 0.221 | 0.1715 | 0.2 |
| 8 | 0.64 | 9.1 | 0.193 | 0.1714 | 0.1 |
| 9 | 0.66 | 9.1 | 0.197 | 0.1677 | 0.2 |
| 10 | 0.69 | 9.1 | 0.152 | 0.1634 | 0.1 |
| 11 | 0.71 | 9.1 | 0.132 | 0.1601 | 0.1 |
| 12 | 0.72 | 9.1 | 0.144 | 0.1580 | 0.1 |
| 13 | 0.74 | 9.1 | 0.136 | 0.1631 | 0.1 |
| 14 | 0.76 | 9.1 | 0.174 | 0.1687 | 0.1 |
| 15 | 0.78 | 9.1 | 0.166 | 0.1734 | 0.1 |
| 16 | 0.80 | 9.1 | 0.140 | 0.1765 | 0.1 |
| 17 | 0.81 | 9.1 | 0.136 | 0.1661 | 0.1 |
| 18 | 0.83 | 9.1 | 0.134 | 0.1777 | 0.1 |
| 19 | 0.85 | 9.1 | 0.105 | 0.1766 | 0.0 |
| 20 | 0.86 | 9.1 | 0.123 | 0.1679 | 0.1 |
| 21 | 0.88 | 9.1 | 0.133 | 0.1651 | 0.1 |
| 22 | 0.89 | 9.1 | 0.122 | 0.1578 | 0.1 |
| 23 | 0.91 | 9.1 | 0.114 | 0.1549 | 0.0 |
| 24 | 0.92 | 9.1 | 0.128 | 0.1481 | 0.1 |
| 25 | 0.94 | 9.1 | 0.116 | 0.1539 | 0.1 |
| 26 | 0.95 | 9.1 | 0.114 | 0.1568 | 0.0 |
| 27 | 0.97 | 9.1 | 0.092 | 0.1531 | 0.0 |
| 28 | 0.98 | 9.1 | 0.134 | 0.1581 | 0.1 |
| 29 | 1.00 | 9.1 | 0.127 | 0.1619 | 0.1 |
| 30 | 1.01 | 9.1 | 0.129 | 0.1714 | 0.1 |
| 31 | 1.03 | 9.1 | 0.140 | 0.1759 | 0.1 |
| 32 | 1.05 | 9.1 | 0.144 | 0.1752 | 0.1 |
| 33 | 1.07 | 9.1 | 0.166 | 0.1812 | 0.1 |
| 34 | 1.08 | 9.1 | 0.158 | 0.1889 | 0.1 |
| 35 | 1.10 | 9.1 | 0.151 | 0.2088 | 0.1 |
| 36 | 1.12 | 9.1 | 0.182 | 0.2058 | 0.1 |
| 37 | 1.14 | 9.1 | 0.157 | 0.2271 | 0.1 |
| 38 | 1.16 | 9.1 | 0.151 | 0.2348 | 0.1 |
| 39 | 1.18 | 9.1 | 0.151 | 0.2366 | 0.1 |
| 40 | 1.20 | 9.1 | 0.153 | 0.2308 | 0.1 |
| 41 | 1.22 | 9.1 | 0.151 | 0.2284 | 0.1 |
| 42 | 1.24 | 9.1 | 0.157 | 0.2377 | 0.1 |
| 43 | 1.26 | 9.1 | 0.148 | 0.2474 | 0.1 |
| 44 | 1.28 | 9.1 | 0.149 | 0.2624 | 0.1 |
| 45 | 1.30 | 9.1 | 0.140 | 0.2758 | 0.0 |
| 46 | 1.33 | 9.1 | 0.165 | 0.3206 | 0.1 |
| 47 | 1.36 | 9.1 | 0.199 | 0.3636 | 0.1 |
| 48 | 1.39 | 9.1 | 0.171 | 0.4093 | 0.1 |
| 49 | 1.42 | 9.1 | 0.165 | 0.3955 | 0.0 |
| 50 | 1.45 | 9.1 | 0.158 | 0.3981 | 0.0 |
| 51 | 1.47 | 9.1 | 0.162 | 0.3919 | 0.0 |
| 52 | 1.49 | 9.1 | 0.183 | 0.4108 | 0.1 |
| 53 | 1.52 | 9.1 | 0.169 | 0.4175 | 0.0 |
| 54 | 1.54 | 9.1 | 0.160 | 0.3569 | 0.0 |
| 55 | 1.56 | 9.1 | 0.151 | 0.3729 | 0.0 |
| 56 | 1.58 | 9.1 | 0.148 | 0.3696 | 0.0 |
| 57 | 1.60 | 9.1 | 0.143 | 0.3533 | 0.0 |
| 58 | 1.62 | 9.1 | 0.144 | 0.3421 | 0.0 |
| 59 | 1.64 | 9.1 | 0.143 | 0.3469 | 0.0 |
| 60 | 1.66 | 9.1 | 0.140 | 0.3275 | 0.0 |
| 61 | 1.68 | 9.1 | 0.124 | 0.3392 | 0.0 |
| 62 | 1.70 | 9.1 | 0.140 | 0.3362 | 0.0 |
| 63 | 1.72 | 9.1 | 0.142 | 0.3393 | 0.0 |
| 64 | 1.74 | 9.1 | 0.109 | 0.3219 | 0.0 |
| 65 | 1.76 | 9.1 | 0.128 | 0.3321 | 0.0 |
| 66 | 1.79 | 9.1 | 0.146 | 0.3413 | 0.0 |
| 67 | 1.81 | 9.1 | 0.101 | 0.3622 | 0.0 |
| 68 | 1.83 | 9.1 | 0.100 | 0.3686 | 0.0 |
| 69 | 1.85 | 9.1 | 0.117 | 0.3705 | 0.0 |
| 70 | 1.87 | 9.1 | 0.125 | 0.3567 | 0.0 |
| 71 | 1.90 | 9.1 | 0.131 | 0.3473 | 0.0 |
| 72 | 1.93 | 9.1 | 0.123 | 0.3407 | 0.0 |
| 73 | 1.95 | 9.1 | 0.166 | 0.3410 | 0.0 |
| 74 | 1.98 | 9.1 | 0.145 | 0.3489 | 0.0 |
| 75 | 2.00 | 9.0 | 0.129 | 0.3510 | 0.0 |
| 76 | 2.03 | 9.0 | 0.163 | 0.3907 | 0.0 |
| 77 | 2.06 | 9.0 | 0.185 | 0.4028 | 0.0 |
| 78 | 2.09 | 9.0 | 0.150 | 0.4040 | 0.0 |
| 79 | 2.14 | 9.0 | 0.217 | 0.4100 | 0.1 |
| 80 | 2.17 | 9.0 | 0.196 | 0.4351 | 0.1 |
| 81 | 2.21 | 9.0 | 0.184 | 0.4349 | 0.0 |
| 82 | 2.26 | 9.0 | 0.149 | 0.4705 | 0.0 |
| 83 | 2.31 | 9.0 | 0.124 | 0.4016 | 0.0 |
| 84 | 2.34 | 9.0 | 0.164 | 0.4149 | 0.0 |
| 85 | 2.45 | 9.0 | 0.060 | 0.3997 | 0.0 |
| 86 | 2.50 | 9.0 | 0.091 | 0.3903 | 0.0 |
| 87 | 2.53 | 9.0 | 0.083 | 0.3921 | 0.0 |
| 88 | 2.57 | 9.0 | 0.099 | 0.4136 | 0.0 |
| 89 | 2.60 | 9.0 | 0.109 | 0.3807 | 0.0 |
| 90 | 2.63 | 9.0 | 0.070 | 0.3522 | 0.0 |
| 91 | 2.66 | 9.0 | 0.060 | 0.3487 | 0.0 |
| 92 | 2.75 | 9.0 | 0.088 | 0.3399 | 0.0 |
| 93 | 2.80 | 9.0 | 0.134 | 0.3169 | 0.0 |
| 94 | 2.89 | 9.0 | 0.136 | 0.2561 | 0.0 |
| 95 | 2.93 | 9.0 | 0.135 | 0.2610 | 0.0 |
| 96 | 2.97 | 9.0 | 0.134 | 0.2493 | 0.0 |
| 97 | 3.03 | 9.0 | 0.110 | 0.2551 | 0.0 |
| 98 | 3.06 | 8.9 | 0.138 | 0.2569 | 0.0 |
| 99 | 3.11 | 8.9 | 0.128 | 0.2517 | 0.0 |
| 100 | 3.16 | 8.9 | 0.111 | 0.2619 | 0.0 |
| 101 | 3.19 | 8.9 | 0.111 | 0.2684 | 0.0 |
| 102 | 3.23 | 8.9 | 0.147 | 0.2700 | 0.0 |
| 103 | 3.30 | 8.9 | 0.105 | 0.2285 | 0.0 |
| 104 | 3.35 | 8.9 | 0.112 | 0.2501 | 0.0 |
| 105 | 3.38 | 8.9 | 0.104 | 0.2502 | 0.0 |
| 106 | 3.40 | 8.9 | 0.122 | 0.2386 | 0.0 |
| 107 | 3.44 | 8.9 | 0.087 | 0.2265 | 0.0 |
| 108 | 3.47 | 8.9 | 0.147 | 0.2118 | 0.1 |
| 109 | 3.51 | 8.9 | 0.112 | 0.1986 | 0.0 |
| 110 | 3.55 | 8.9 | 0.117 | 0.1959 | 0.0 |
| 111 | 3.60 | 8.9 | 0.148 | 0.2171 | 0.1 |
| 112 | 3.64 | 8.9 | 0.102 | 0.2140 | 0.0 |
| 113 | 3.67 | 8.9 | 0.116 | 0.2145 | 0.0 |
| 114 | 3.71 | 8.9 | 0.104 | 0.2188 | 0.0 |
| 115 | 3.74 | 8.9 | 0.105 | 0.2345 | 0.0 |
| 116 | 3.80 | 8.9 | 0.108 | 0.2244 | 0.0 |
| 117 | 3.84 | 8.8 | 0.109 | 0.2741 | 0.0 |
| 118 | 3.88 | 8.8 | 0.124 | 0.2299 | 0.0 |
| 119 | 3.94 | 8.8 | 0.073 | 0.2215 | 0.0 |
| 120 | 3.98 | 8.8 | 0.088 | 0.2183 | 0.0 |
| 121 | 4.04 | 8.8 | 0.073 | 0.2255 | 0.0 |
| 122 | 4.14 | 8.8 | 0.095 | 0.3487 | 0.0 |
| 123 | 4.24 | 8.8 | 0.118 | 0.2027 | 0.0 |
| 124 | 4.27 | 8.8 | 0.113 | 0.2143 | 0.0 |
| 125 | 4.34 | 8.8 | 0.189 | 0.1938 | 0.1 |
| 126 | 4.62 | 8.7 | 0.132 | 0.3489 | 0.0 |
| 127 | 4.69 | 8.7 | 0.151 | 0.2270 | 0.1 |
| 128 | 5.16 | 8.6 | 0.142 | 0.2628 | 0.0 |
| 129 | 5.21 | 8.6 | 0.072 | 0.2648 | 0.0 |
| 130 | 5.54 | 8.6 | 0.077 | 0.2450 | 0.0 |
| 131 | 5.59 | 8.5 | 0.096 | 0.2387 | 0.0 |
| 132 | 5.68 | 8.5 | 0.205 | 0.2037 | 0.1 |
| 133 | 5.84 | 8.5 | 0.162 | 0.1684 | 0.1 |
| 134 | 6.02 | 8.5 | 0.143 | 0.2647 | 0.0 |
| 135 | 6.27 | 8.4 | 0.197 | 0.2075 | 0.1 |
| 136 | 6.34 | 8.4 | 0.172 | 0.2397 | 0.1 |
| 137 | 6.45 | 8.4 | 0.205 | 0.2127 | 0.1 |
| 138 | 7.40 | 8.1 | 0.165 | 0.1309 | 0.1 |
| 139 | 7.58 | 8.1 | 0.190 | 0.3026 | 0.1 |
| 140 | 7.67 | 8.1 | 0.132 | 0.1047 | 0.1 |
| 141 | 7.88 | 8.0 | 0.257 | 0.1183 | 0.3 |
| 142 | 8.81 | 7.8 | 0.104 | 0.3437 | 0.0 |
| 143 | 8.96 | 7.7 | 0.142 | 0.3321 | 0.0 |
| 144 | 9.39 | 7.6 | 0.202 | 0.2957 | 0.1 |

The heat capacity comes to 1.29 MJ/(m³ K), and the last column to 0.0217 W/(m K). The mean mode moves at 0.15 km/s and has a width of 0.26 THz, against a mean spacing between branches of 9.46/144 = 0.066 THz. Weighted by the particle conductivity, the median speed is 0.92 km/s, the median lifetime 1.9 ps and the median mean free path 1.9 nm.

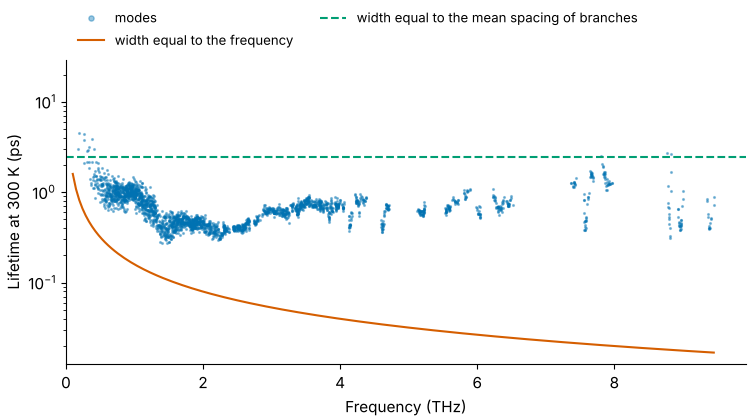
The lifetimes at 300 K of 2,500 modes of S1085, picked at random from the mesh's distinct wave vectors. Modes below the dashed line overlap their neighbours, as do some above it where branches crowd. Below the solid line a mode would hardly oscillate, and none of those drawn lies there.

#### The conductivity

Conductivities are in W/(m K). x, y and z are the Cartesian axes in which the conventional cell's unit vectors are a = (1.000, −0.003, 0.001), b = (0.238, 0.971, −0.003), c = (0.340, 0.344, 0.875).

| T (K) | xx | yy | zz | yz | xz | xy | Mean as particles | Mean between branches | Mean in total | Width ÷ frequency, capped at 100%, mean by heat capacity |
| --- | --- | --- | --- | --- | --- | --- | --- | --- | --- | --- |
| 50 | 0.273 | 0.206 | 0.171 | −0.012 | −0.025 | −0.017 | 0.124 | 0.093 | 0.217 | 2.9% |
| 100 | 0.213 | 0.176 | 0.161 | −0.008 | −0.016 | −0.005 | 0.063 | 0.121 | 0.183 | 5.4% |
| 150 | 0.194 | 0.168 | 0.158 | −0.007 | −0.014 | −0.001 | 0.043 | 0.131 | 0.173 | 7.8% |
| 200 | 0.185 | 0.163 | 0.157 | −0.006 | −0.013 | 0.001 | 0.032 | 0.136 | 0.168 | 10.2% |
| 300 | 0.176 | 0.159 | 0.156 | −0.005 | −0.012 | 0.003 | 0.022 | 0.142 | 0.163 | 15.2% |
| 400 | 0.171 | 0.158 | 0.155 | −0.005 | −0.011 | 0.003 | 0.016 | 0.145 | 0.161 | 20.1% |
| 500 | 0.169 | 0.157 | 0.155 | −0.005 | −0.011 | 0.004 | 0.013 | 0.147 | 0.160 | 25.1% |
| 600 | 0.167 | 0.156 | 0.154 | −0.004 | −0.010 | 0.004 | 0.011 | 0.148 | 0.159 | 30.1% |
| 750 | 0.164 | 0.155 | 0.153 | −0.004 | −0.010 | 0.005 | 0.009 | 0.149 | 0.158 | 37.5% |
| 900 | 0.162 | 0.154 | 0.152 | −0.004 | −0.009 | 0.005 | 0.007 | 0.149 | 0.156 | 44.8% |

At 300 K the principal values are 0.149, 0.160 and 0.182, and the terms between branches give 87% of the mean. From 300 to 600 K the mean goes as T to the power −0.04, where particles with a classical heat capacity would give −1. The value at 50 K hangs on few modes, and is the least sure.

With the heat capacity C, the mean conductivity gives the diffusivity κ/C, which sets how fast a change of temperature spreads, and the effusivity √(κC), which sets how much heat a surface takes up.

| T (K) | κ (W/(m K)) | C (MJ/(m³ K)) | Diffusivity (mm²/s) | Effusivity (W √s/(m² K)) |
| --- | --- | --- | --- | --- |
| 100 | 0.183 | 1.12 | 0.163 | 450 |
| 300 | 0.163 | 1.29 | 0.127 | 460 |
| 600 | 0.159 | 1.31 | 0.122 | 460 |

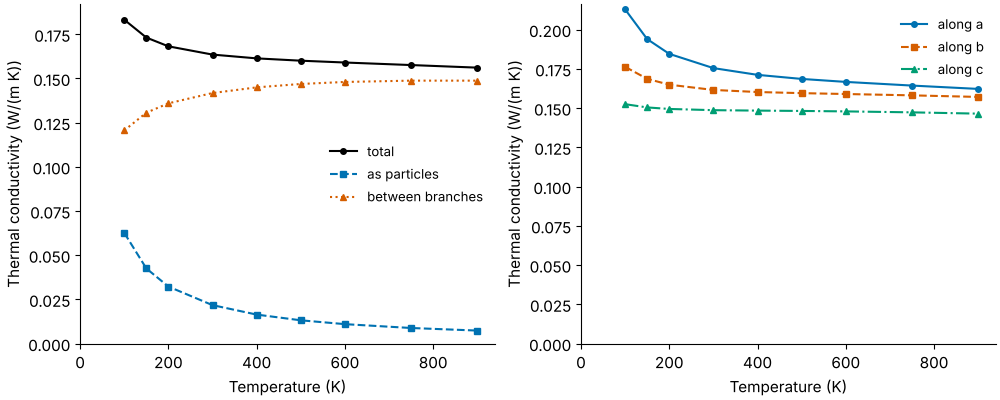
The lattice's thermal conductivity of S1085, from the first run (on a mesh, with Lorentzian lines), as the mean over directions with its two parts (left), and in total along the conventional cell's axes (right).

#### Which phonons carry it

| Frequency (THz) | Particle conductivity at 300 K (mW/(m K)) |
| --- | --- |
| 0.00 to 0.47 | 13.3 |
| 0.47 to 0.95 | 3.2 |
| 0.95 to 1.42 | 1.5 |
| 1.42 to 1.89 | 0.7 |
| 1.89 to 2.36 | 0.5 |
| 2.36 to 2.84 | 0.1 |
| 2.84 to 3.31 | 0.4 |
| 3.31 to 3.78 | 0.4 |
| 3.78 to 4.25 | 0.2 |
| 4.25 to 4.73 | 0.2 |
| 4.73 to 5.20 | 0.0 |
| 5.20 to 5.67 | 0.1 |
| 5.67 to 6.14 | 0.2 |
| 6.14 to 6.62 | 0.3 |
| 6.62 to 7.09 | 0.0 |
| 7.09 to 7.56 | 0.1 |
| 7.56 to 8.03 | 0.4 |
| 8.03 to 8.51 | 0.0 |
| 8.51 to 8.98 | 0.0 |
| 8.98 to 9.45 | 0.1 |

| Mean free path up to (nm) | Share of the particle conductivity |
| --- | --- |
| 0.060 | 2.2% |
| 0.12 | 11.8% |
| 0.24 | 25.4% |
| 0.48 | 33.9% |
| 0.96 | 41.4% |
| 1.9 | 49.6% |
| 3.9 | 70.2% |
| 7.7 | 93.5% |

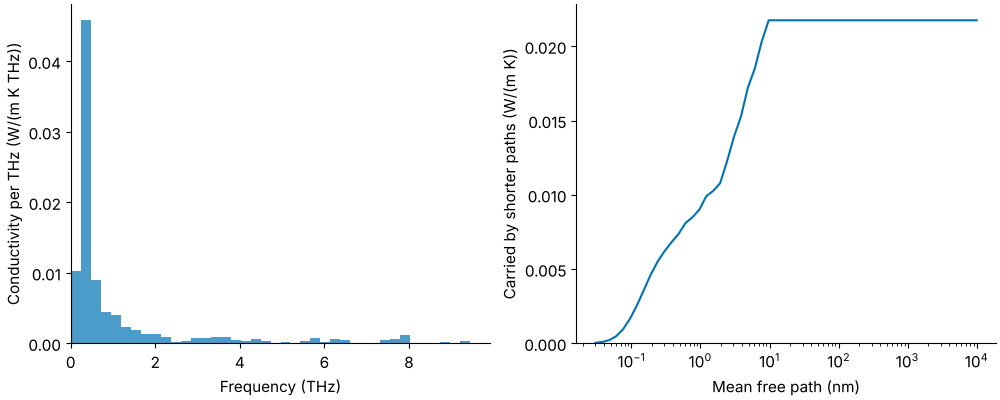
Which phonons of S1085 carry the particle part of the conductivity at 300 K, by frequency (left) and accumulated over mean free path (right). Half of it comes from under 0.4 THz, and half from paths shorter than 1.9 nm.

Walls a distance L apart add a rate of about v/L to each mode. This is the mean conductivity with them, taking the terms between branches as unchanged, beside that of an isotopically pure crystal.

| T (K) | Large crystal | L = 10 nm | L = 30 nm | L = 100 nm | L = 1,000 nm | No isotopes |
| --- | --- | --- | --- | --- | --- | --- |
| 100 | 0.183 | 0.161 | 0.171 | 0.179 | 0.183 | 0.184 |
| 300 | 0.163 | 0.160 | 0.162 | 0.163 | 0.163 | 0.164 |
| 600 | 0.159 | 0.158 | 0.159 | 0.159 | 0.159 | 0.159 |

#### Convergence

At 300 K, as means over directions in W/(m K):

| Run | Wave vectors | Range of the constants (Å) | As particles | Between branches | Total |
| --- | --- | --- | --- | --- | --- |
| Main | 100 | 6.93 | 0.022 | 0.142 | 0.163 |
| Coarser mesh | 36 | 6.93 | 0.018 | 0.141 | 0.160 |
| Coarser mesh and shorter range | 36 | 5.68 | 0.023 | 0.140 | 0.163 |

The runs' differences give an error bar on the mean at 300 K. Where the finer mesh gives more, what a mesh misses is taken to go as its spacing.

| Source | Arithmetic | Change (W/(m K)) |
| --- | --- | --- |
| Mesh, carried on to an endless one | (0.163 − 0.160)/(∛(100/36) − 1) | 0.007 |
| Range of the constants | 0.163 − 0.160 | 0.003 |

The root of the sum of their squares is 0.008 W/(m K).

A finite mesh misses the longest sound waves, and relaxation times treat collisions that keep the crystal momentum as if they resisted the flow. Both tend to make the value too low, and leaving out four-phonon scattering and defects makes it too high.

### The polymorph's values

At 300 K the mean is 0.163 ± 0.008 W/(m K). That bar is the mean's alone, and covers the mesh and the range of the third-order constants, but those constants weren't tested against DFT for S1085. It doesn't cover the harmonic supercell's size, four-phonon scattering, the shift of frequencies with temperature or defects, which may matter more.

At 300 K S1085 conducts 0.175, 0.162 and 0.149 W/(m K) along its conventional axes a, b and c. Half of its particle part comes from mean free paths under 1.9 nm, and grains of 30 nm would bring the mean down to 0.162 W/(m K).

The formula for the coherence counts beating within one layer, chain or molecular unit as flow, even where no force joins that unit to the next. So it can overstate the conductivity across weak bonds, and with it the mean, which the bar doesn't cover. In S1085 the modes' widths at 300 K average 15% of their frequencies, counting none as over 100%, and modes wider than their frequency hold 0.0% of the heat capacity. The theory takes the widths to be small, so the value is far rougher than its bar. With the force constants interpolated between the supercell's own wave vectors, S1085 has imaginary modes down to 0.02i THz, which are left out of any sum that meets them. They may be artefacts of that interpolation. The potential has no spins, so magnetic order, its heat capacity and its coupling to the lattice are left out. In S1085 42% of the rms force at 300 K isn't harmonic, so its values at that temperature and above are rough. No separate long-range electric term is added to the phonons, so the splitting of longitudinal from transverse optical modes is missing at Γ and rough near it. The values are for a perfect crystal, and assume that the phase survives at each temperature.

The terms between branches here have Lorentzian lines, which overstate the pairs of modes that lie far apart in frequency. A rough test took the modes as damped oscillators instead, with 16 wave vectors, a small supercell and the widths found before. At 300 K it lowers the mean conductivity of S1085 by 9%, or 10% in the worst direction. So the values with Lorentzians are probably too high by about that much, which their bars don't cover.

Further known sources of error: the Lorentzian lines, which overstate the terms between branches.

## Powder patterns and thermal motion of polymorph S1085

DFT here is VASP in r²SCAN+rVV10.

The phonons here are calculated in the learned interatomic potential that was used for the structure search.

A powder pattern is how a laboratory would recognise the phase. The lines' places follow from the cell by Bragg's law, λ = 2d sin θ, and their strengths from the structure factor F = Σ f·exp(−2π² g·U·g)·exp(2πi g·r), summed over the atoms. Here g is the reciprocal vector of length 1/d, r an atom's place, U its tensor of mean square displacements, and f its scattering strength. For X-rays f starts at the atomic number and falls with sin θ/λ, and for neutrons it's a fixed length, which doesn't grow with the atomic number. Both come from standard tables for neutral, natural atoms. The wavelength is set to λ = 1.5406 Å (copper Kα₁) throughout.

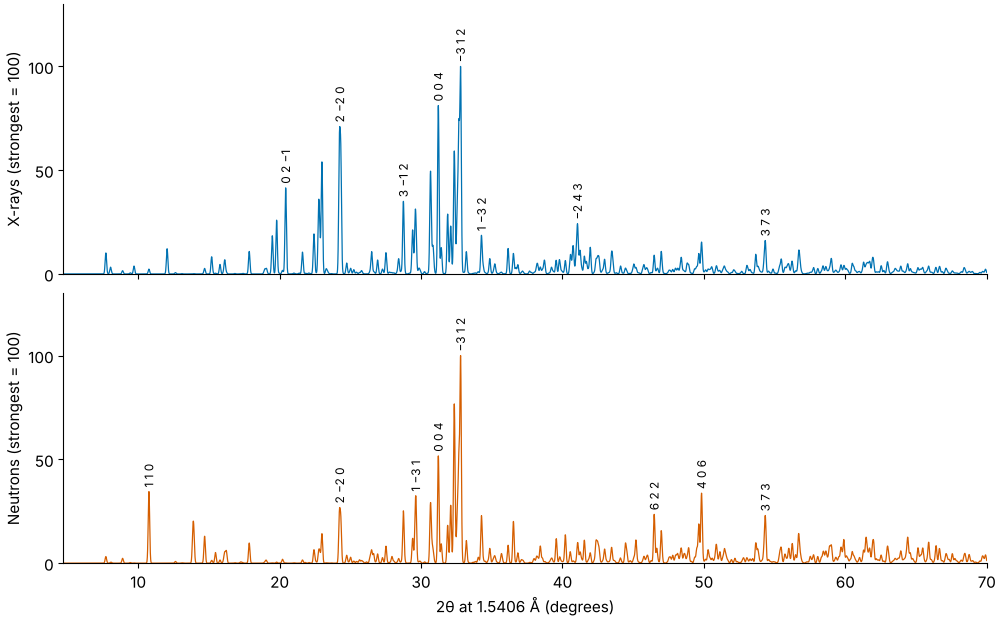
The calculated powder pattern of S1085, for X-rays (top) and neutrons (bottom). Lines are given a full width of 0.12°, and some strong peaks are labelled, in the conventional cell of S1085, by the reflection that adds the most at their top.

### Polymorph S1085

DFT's static cell, in P1, has a = 11.647, b = 11.975 and c = 12.920 Å, with α = 65.0°, β = 70.2° and γ = 75.9°. The thermal strain comes from the learned potential's phonons in twelve strained cells. To first order it is the elastic compliance times Σ E·γ/V, where E is a mode's energy with its zero-point part, γ its Grüneisen tensor and V the volume. At 300 K that gives 1.36%, 0.99% and 1.75% along a, b and c. The cell then has a = 11.805, b = 12.093 and c = 13.146 Å, with α = 65.2°, β = 69.5° and γ = 76.0°, which is 3.9% larger in volume. The fractional coordinates are left as DFT's.

#### Thermal motion

An atom of mass m has U = Σ E·e·e*/(m·ω²), averaged over the mesh's wave vectors and summed over the branches, where E is a mode's energy with its zero-point part and e the atom's part of its eigenvector. These come from the learned potential's harmonic phonons, on a mesh of 8×8×6. A finite mesh misses a little of the longest waves' motion. At 300 K the distinct sites have the following, in Å², with B = 8π²U for the mean.

| Element and Wyckoff letter | x | y | z | Least U | Middle | Greatest | Mean U | B |
| --- | --- | --- | --- | --- | --- | --- | --- | --- |
| Cl a | 0.9179 | 0.9234 | 0.8854 | 0.0194 | 0.0328 | 0.0429 | 0.0317 | 2.50 |
| Cl a | 0.2736 | 0.5264 | 0.1537 | 0.0184 | 0.0264 | 0.0781 | 0.0410 | 3.24 |
| Cl a | 0.5099 | 0.3442 | 0.6477 | 0.0192 | 0.0353 | 0.0445 | 0.0330 | 2.61 |
| Cl a | 0.4198 | 0.3586 | 0.3759 | 0.0189 | 0.0519 | 0.0585 | 0.0431 | 3.40 |
| Sc a | 0.1186 | 0.9139 | 0.7392 | 0.0175 | 0.0205 | 0.0225 | 0.0202 | 1.59 |
| Sc a | 0.3745 | 0.5794 | 0.2641 | 0.0187 | 0.0198 | 0.0213 | 0.0199 | 1.57 |
| Fe a | 0.6114 | 0.4008 | 0.7459 | 0.0199 | 0.0209 | 0.0233 | 0.0213 | 1.69 |
| Fe a | 0.8844 | 0.0931 | 0.2536 | 0.0201 | 0.0210 | 0.0231 | 0.0214 | 1.69 |
| Br a | 0.7827 | 0.0361 | 0.1370 | 0.0178 | 0.0255 | 0.0454 | 0.0296 | 2.33 |
| Br a | 0.0705 | 0.4399 | 0.8129 | 0.0215 | 0.0417 | 0.0625 | 0.0419 | 3.31 |
| Br a | 0.0081 | 0.8376 | 0.6363 | 0.0168 | 0.0301 | 0.0546 | 0.0338 | 2.67 |
| Br a | 0.1682 | 0.5916 | 0.4321 | 0.0201 | 0.0351 | 0.0621 | 0.0391 | 3.09 |
| Br a | 0.0913 | 0.0894 | 0.1002 | 0.0181 | 0.0280 | 0.0357 | 0.0273 | 2.15 |
| Br a | 0.1630 | 0.6801 | 0.8799 | 0.0187 | 0.0263 | 0.0366 | 0.0272 | 2.15 |
| Br a | 0.3327 | 0.8149 | 0.1262 | 0.0180 | 0.0307 | 0.0349 | 0.0279 | 2.20 |
| Br a | 0.9210 | 0.8629 | 0.3671 | 0.0188 | 0.0333 | 0.0425 | 0.0315 | 2.49 |
| Br a | 0.3296 | 0.9006 | 0.5740 | 0.0204 | 0.0362 | 0.0597 | 0.0387 | 3.06 |
| Br a | 0.5755 | 0.6328 | 0.6378 | 0.0189 | 0.0350 | 0.0412 | 0.0317 | 2.50 |
| Br a | 0.4892 | 0.6567 | 0.3656 | 0.0174 | 0.0321 | 0.0473 | 0.0323 | 2.55 |
| Br a | 0.4294 | 0.0539 | 0.1907 | 0.0218 | 0.0424 | 0.0566 | 0.0403 | 3.18 |
| Br a | 0.7185 | 0.4522 | 0.8621 | 0.0171 | 0.0253 | 0.0442 | 0.0289 | 2.28 |
| Br a | 0.5931 | 0.9173 | 0.8089 | 0.0220 | 0.0486 | 0.0813 | 0.0506 | 4.00 |
| Br a | 0.6787 | 0.1007 | 0.4142 | 0.0199 | 0.0305 | 0.0626 | 0.0377 | 2.97 |
| Br a | 0.5904 | 0.5754 | 0.1051 | 0.0182 | 0.0290 | 0.0377 | 0.0283 | 2.23 |
| Br a | 0.6669 | 0.1755 | 0.8667 | 0.0199 | 0.0249 | 0.0350 | 0.0266 | 2.10 |
| Br a | 0.8334 | 0.3172 | 0.1320 | 0.0192 | 0.0268 | 0.0373 | 0.0278 | 2.19 |
| Br a | 0.8139 | 0.3981 | 0.5816 | 0.0200 | 0.0313 | 0.0526 | 0.0346 | 2.73 |
| Br a | 0.0859 | 0.1527 | 0.6164 | 0.0185 | 0.0428 | 0.0510 | 0.0374 | 2.96 |
| Br a | 0.9909 | 0.1556 | 0.3597 | 0.0176 | 0.0303 | 0.0461 | 0.0313 | 2.47 |
| Br a | 0.8981 | 0.5845 | 0.1875 | 0.0227 | 0.0449 | 0.0731 | 0.0469 | 3.70 |
| Br a | 0.4075 | 0.4049 | 0.9049 | 0.0187 | 0.0287 | 0.0375 | 0.0283 | 2.23 |
| Br a | 0.2293 | 0.9725 | 0.8540 | 0.0163 | 0.0245 | 0.0528 | 0.0312 | 2.46 |
| Tl a | 0.6027 | 0.8772 | 0.3812 | 0.0274 | 0.0385 | 0.0599 | 0.0419 | 3.31 |
| Tl a | 0.8931 | 0.6150 | 0.6215 | 0.0275 | 0.0389 | 0.0613 | 0.0426 | 3.36 |
| Tl a | 0.6246 | 0.8578 | 0.0728 | 0.0399 | 0.0476 | 0.0585 | 0.0487 | 3.84 |
| Tl a | 0.8784 | 0.6432 | 0.9201 | 0.0326 | 0.0454 | 0.0628 | 0.0469 | 3.70 |
| Tl a | 0.9448 | 0.2030 | 0.8743 | 0.0296 | 0.0440 | 0.0462 | 0.0400 | 3.15 |
| Tl a | 0.2022 | 0.9041 | 0.3576 | 0.0326 | 0.0391 | 0.0483 | 0.0400 | 3.16 |
| Tl a | 0.3008 | 0.5877 | 0.6451 | 0.0319 | 0.0396 | 0.0471 | 0.0395 | 3.12 |
| Tl a | 0.5550 | 0.2905 | 0.1295 | 0.0290 | 0.0478 | 0.0526 | 0.0431 | 3.41 |
| Tl a | 0.0672 | 0.3999 | 0.3718 | 0.0263 | 0.0371 | 0.0710 | 0.0448 | 3.54 |
| Tl a | 0.4197 | 0.1183 | 0.6146 | 0.0283 | 0.0433 | 0.0647 | 0.0455 | 3.59 |
| Tl a | 0.1105 | 0.3755 | 0.0693 | 0.0336 | 0.0452 | 0.0463 | 0.0417 | 3.29 |
| Tl a | 0.3893 | 0.1215 | 0.9324 | 0.0303 | 0.0454 | 0.0529 | 0.0429 | 3.39 |
| Tl a | 0.4424 | 0.6915 | 0.8904 | 0.0296 | 0.0395 | 0.0509 | 0.0400 | 3.16 |
| Tl a | 0.6910 | 0.4061 | 0.3666 | 0.0328 | 0.0378 | 0.0424 | 0.0377 | 2.98 |
| Tl a | 0.8022 | 0.0902 | 0.6372 | 0.0318 | 0.0410 | 0.0500 | 0.0409 | 3.23 |
| Tl a | 0.0511 | 0.8077 | 0.1124 | 0.0288 | 0.0389 | 0.0640 | 0.0439 | 3.46 |

| T (K) | Mean U of Cl | Mean U of Sc | Mean U of Fe | Mean U of Br | Mean U of Tl |
| --- | --- | --- | --- | --- | --- |
| 0 | 0.0048 | 0.0025 | 0.0025 | 0.0032 | 0.0026 |
| 100 | 0.0133 | 0.0074 | 0.0077 | 0.0117 | 0.0143 |
| 200 | 0.0251 | 0.0136 | 0.0144 | 0.0227 | 0.0284 |
| 300 | 0.0372 | 0.0200 | 0.0214 | 0.0338 | 0.0425 |
| 400 | 0.0494 | 0.0266 | 0.0283 | 0.0450 | 0.0566 |
| 600 | 0.0738 | 0.0397 | 0.0424 | 0.0673 | 0.0849 |
| 900 | 0.1106 | 0.0594 | 0.0635 | 0.1009 | 0.1273 |

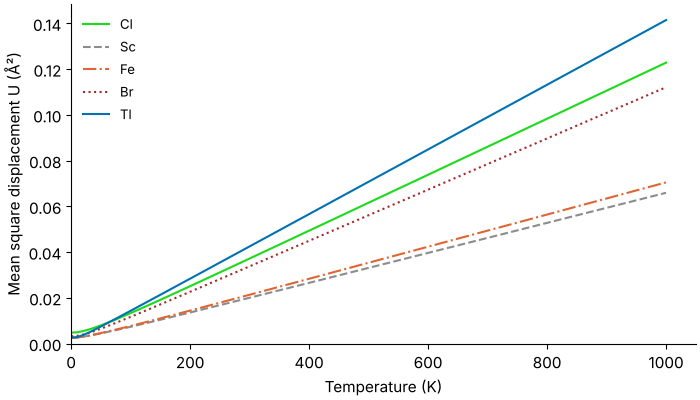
The harmonic mean square displacement along one direction in S1085, averaged over directions and over each element's atoms. What remains at 0 K is zero-point motion.

#### The strongest X-ray line, worked through

For 3 3 0, d = 2.7386 Å, so 2θ = 32.67° and sin θ/λ = 0.1826 per Å. Each element's sum is over its atoms in the calculated cell of 48, and holds their phases and thermal factors.

| Element | f (electrons) | Sum, real part | Imaginary part |
| --- | --- | --- | --- |
| Cl | 12.53 | −2.974 | 0.835 |
| Sc | 15.65 | 1.386 | −0.181 |
| Fe | 20.65 | 1.784 | −0.173 |
| Br | 28.54 | −18.128 | 0.066 |
| Tl | 70.21 | −11.504 | 0.448 |

Adding f times each sum gives |F| = 1304.3 electrons. The line's strength is |F|² times the number of equivalent reflections, 2, times the Lorentz and polarisation factor (1 + cos²2θ)/(sin²θ·cos θ) = 22.5. Neutrons have the same form without the factor 1 + cos²2θ.

#### Lines

From 2θ = 3.1° to 70°, 423 distinct reflections reach 1% of the strongest for X-rays or for neutrons. These are the 150 strongest. Reflections that overlap are listed apart.

| h k l | d (Å) | 2θ (°) | Equivalents | X-ray F (electrons) | X-ray strength (strongest = 100) | Neutron F (fm) | Neutron strength (strongest = 100) |
| --- | --- | --- | --- | --- | --- | --- | --- |
| 0 0 1 | 11.4497 | 7.72 | 2 | 115.3 | 15.2 | 14.0 | 4.5 |
| 1 0 0 | 10.9862 | 8.04 | 2 | 66.0 | 4.6 | 3.8 | 0.3 |
| 1 1 1 | 9.1054 | 9.71 | 2 | 88.9 | 5.7 | 3.3 | 0.2 |
| 1 1 0 | 8.2159 | 10.76 | 2 | 77.3 | 3.5 | 64.2 | 48.5 |
| 1 −1 0 | 7.3414 | 12.05 | 2 | 198.1 | 18.3 | 2.7 | 0.1 |
| 1 1 2 | 6.3804 | 13.87 | 2 | 12.1 | 0.1 | 49.9 | 17.7 |
| −1 1 1 | 6.3510 | 13.93 | 2 | 24.4 | 0.2 | 49.2 | 17.1 |
| 1 −1 1 | 6.0224 | 14.70 | 2 | 113.4 | 4.0 | 53.6 | 18.2 |
| 0 2 1 | 5.8268 | 15.19 | 2 | 196.2 | 11.2 | 14.8 | 1.3 |
| 0 0 2 | 5.7249 | 15.47 | 2 | 42.6 | 0.5 | 35.3 | 7.1 |
| 2 0 1 | 5.6097 | 15.79 | 2 | 160.2 | 6.9 | 19.6 | 2.1 |
| 2 0 0 | 5.4931 | 16.12 | 2 | 195.5 | 9.9 | 35.2 | 6.5 |
| 0 2 0 | 5.4557 | 16.23 | 2 | 63.7 | 1.0 | 38.9 | 7.9 |
| 0 2 2 | 4.9649 | 17.85 | 2 | 279.4 | 16.3 | 56.1 | 13.6 |
| 2 2 2 | 4.5527 | 19.48 | 2 | 398.0 | 27.7 | 6.8 | 0.2 |
| 2 0 −1 | 4.4829 | 19.79 | 2 | 479.2 | 38.9 | 12.9 | 0.6 |
| 0 2 −1 | 4.3439 | 20.43 | 2 | 627.9 | 62.5 | 7.3 | 0.2 |
| 2 2 0 | 4.1079 | 21.62 | 2 | 332.0 | 15.5 | 26.5 | 2.1 |
| 1 3 1 | 3.9608 | 22.43 | 2 | 467.4 | 28.5 | 56.9 | 9.0 |
| 3 1 1 | 3.9040 | 22.76 | 2 | 520.3 | 34.3 | 50.2 | 6.8 |
| 2 2 3 | 3.9037 | 22.76 | 2 | 322.5 | 13.2 | 8.3 | 0.2 |
| 1 1 −2 | 3.8899 | 22.84 | 2 | 403.1 | 20.4 | 48.9 | 6.4 |
| 0 2 3 | 3.8652 | 22.99 | 2 | 808.4 | 81.0 | 86.7 | 19.9 |
| 2 −2 0 | 3.6707 | 24.23 | 2 | 896.6 | 89.3 | 115.3 | 31.8 |
| 2 0 3 | 3.6559 | 24.33 | 2 | 850.1 | 79.6 | 107.4 | 27.4 |
| 3 1 0 | 3.5954 | 24.74 | 2 | 271.2 | 7.8 | 47.5 | 5.2 |
| 3 −1 0 | 3.3600 | 26.51 | 2 | 417.4 | 16.0 | 61.6 | 7.6 |
| 1 −3 0 | 3.3429 | 26.64 | 2 | 106.3 | 1.0 | 56.0 | 6.3 |
| 1 −1 3 | 3.3082 | 26.93 | 2 | 332.7 | 9.8 | 56.2 | 6.2 |
| 1 1 4 | 3.2387 | 27.52 | 2 | 421.0 | 15.1 | 77.2 | 11.2 |
| 3 3 2 | 3.1379 | 28.42 | 2 | 363.5 | 10.5 | 41.4 | 3.0 |
| 3 −1 2 | 3.1026 | 28.75 | 2 | 816.1 | 51.5 | 141.5 | 34.5 |
| 3 3 3 | 3.0351 | 29.40 | 2 | 359.6 | 9.5 | 61.7 | 6.3 |
| 0 2 4 | 3.0350 | 29.41 | 2 | 544.2 | 21.8 | 79.6 | 10.5 |
| 3 3 1 | 3.0176 | 29.58 | 2 | 663.8 | 32.1 | 109.1 | 19.5 |
| 1 −3 1 | 3.0114 | 29.64 | 2 | 567.1 | 23.3 | 130.4 | 27.7 |
| 2 −2 2 | 3.0112 | 29.64 | 2 | 130.0 | 1.2 | 65.6 | 7.0 |
| 0 4 2 | 2.9134 | 30.66 | 2 | 952.3 | 61.1 | 144.1 | 31.7 |
| 2 4 2 | 2.9109 | 30.69 | 2 | 451.5 | 13.7 | 74.7 | 8.5 |
| −1 3 3 | 2.9030 | 30.77 | 2 | 335.7 | 7.5 | 61.3 | 5.7 |
| 2 0 4 | 2.8962 | 30.85 | 2 | 463.6 | 14.3 | 65.5 | 6.5 |
| 3 1 4 | 2.8640 | 31.20 | 2 | 539.2 | 18.9 | 93.3 | 12.9 |
| 0 0 4 | 2.8624 | 31.22 | 2 | 1218.1 | 96.2 | 194.0 | 55.6 |
| 4 2 2 | 2.8606 | 31.24 | 2 | 274.6 | 4.9 | 52.8 | 4.1 |
| 2 4 3 | 2.8442 | 31.43 | 2 | 543.1 | 18.9 | 92.7 | 12.6 |
| 4 0 2 | 2.8049 | 31.88 | 2 | 824.3 | 42.1 | 130.9 | 24.3 |
| 2 0 −3 | 2.7867 | 32.09 | 2 | 713.8 | 31.1 | 160.3 | 36.1 |
| 4 2 1 | 2.7834 | 32.13 | 2 | 277.6 | 4.7 | 54.2 | 4.1 |
| 4 2 3 | 2.7672 | 32.33 | 2 | 561.7 | 19.0 | 141.9 | 27.9 |
| 3 3 4 | 2.7650 | 32.35 | 2 | 1054.1 | 66.7 | 238.2 | 78.4 |
| 2 2 −2 | 2.7598 | 32.41 | 2 | 424.8 | 10.8 | 87.3 | 10.5 |
| 0 4 3 | 2.7481 | 32.56 | 2 | 736.0 | 32.1 | 119.7 | 19.6 |
| 4 0 0 | 2.7466 | 32.58 | 2 | 419.1 | 10.4 | 87.5 | 10.4 |
| 3 3 0 | 2.7386 | 32.67 | 2 | 1304.3 | 100.0 | 218.9 | 65.0 |
| −3 1 2 | 2.7288 | 32.79 | 2 | 1303.3 | 99.1 | 272.4 | 100.0 |
| 0 4 0 | 2.7279 | 32.80 | 2 | 864.7 | 43.6 | 163.8 | 36.1 |
| 0 2 −3 | 2.6962 | 33.20 | 2 | 533.7 | 16.2 | 107.9 | 15.3 |
| 2 2 5 | 2.6158 | 34.25 | 2 | 324.2 | 5.6 | 60.5 | 4.5 |
| 1 −3 2 | 2.6143 | 34.27 | 2 | 610.1 | 19.7 | 143.9 | 25.7 |
| 4 0 3 | 2.6058 | 34.39 | 2 | 307.9 | 5.0 | 42.2 | 2.2 |
| 2 −2 3 | 2.5717 | 34.86 | 2 | 410.8 | 8.6 | 87.8 | 9.3 |
| 4 2 4 | 2.5463 | 35.22 | 2 | 356.9 | 6.4 | 56.3 | 3.7 |
| 1 3 5 | 2.5141 | 35.68 | 2 | 104.3 | 0.5 | 66.2 | 5.1 |
| 0 4 4 | 2.4825 | 36.15 | 2 | 621.2 | 18.2 | 103.6 | 12.1 |
| 0 4 −1 | 2.4577 | 36.53 | 2 | 545.1 | 13.7 | 154.2 | 26.3 |
| 3 3 5 | 2.4375 | 36.85 | 2 | 380.3 | 6.5 | 78.7 | 6.7 |
| 2 4 5 | 2.3531 | 38.22 | 2 | 349.2 | 5.1 | 24.1 | 0.6 |
| 2 −4 0 | 2.3409 | 38.42 | 2 | 161.7 | 1.1 | 81.0 | 6.6 |
| −2 2 4 | 2.3240 | 38.71 | 2 | 404.3 | 6.6 | 7.3 | 0.1 |
| 4 4 4 | 2.2764 | 39.56 | 2 | 418.6 | 6.8 | 113.3 | 12.3 |
| −4 2 1 | 2.2648 | 39.77 | 2 | 400.9 | 6.1 | 22.4 | 0.5 |
| 4 0 −2 | 2.2414 | 40.20 | 2 | 503.1 | 9.4 | 143.3 | 19.1 |
| −1 1 5 | 2.2233 | 40.54 | 2 | 494.2 | 8.9 | 88.2 | 7.1 |
| 5 3 3 | 2.2199 | 40.61 | 2 | 364.2 | 4.8 | 6.9 | 0.0 |
| 3 1 −3 | 2.2133 | 40.73 | 2 | 646.5 | 15.1 | 29.9 | 0.8 |
| 2 −4 1 | 2.2105 | 40.79 | 2 | 469.7 | 8.0 | 28.1 | 0.7 |
| 5 1 0 | 2.2023 | 40.95 | 2 | 479.1 | 8.2 | 10.3 | 0.1 |
| 3 5 4 | 2.1985 | 41.02 | 2 | 599.5 | 12.8 | 50.9 | 2.3 |
| 2 −2 4 | 2.1959 | 41.07 | 2 | 497.1 | 8.8 | 28.0 | 0.7 |
| −2 4 3 | 2.1954 | 41.08 | 2 | 650.9 | 15.1 | 98.4 | 8.7 |
| 1 5 0 | 2.1878 | 41.23 | 2 | 577.4 | 11.8 | 63.0 | 3.5 |
| 2 2 6 | 2.1859 | 41.27 | 2 | 402.1 | 5.7 | 69.6 | 4.3 |
| 0 4 −2 | 2.1720 | 41.54 | 2 | 604.9 | 12.7 | 132.5 | 15.4 |
| 1 3 −3 | 2.1648 | 41.69 | 2 | 503.8 | 8.7 | 22.8 | 0.5 |
| 5 −1 1 | 2.1521 | 41.95 | 2 | 464.3 | 7.3 | 59.1 | 3.0 |
| 5 3 4 | 2.1507 | 41.97 | 2 | 571.4 | 11.1 | 63.3 | 3.4 |
| 4 4 5 | 2.1315 | 42.37 | 2 | 471.4 | 7.4 | 111.6 | 10.5 |
| 3 3 6 | 2.1268 | 42.47 | 2 | 327.6 | 3.5 | 98.0 | 8.1 |
| 3 5 1 | 2.1262 | 42.48 | 2 | 438.0 | 6.3 | 69.2 | 4.0 |
| 5 3 1 | 2.1216 | 42.58 | 2 | 549.3 | 9.9 | 101.6 | 8.7 |
| 3 3 −2 | 2.1029 | 42.98 | 2 | 571.7 | 10.5 | 106.1 | 9.3 |
| 4 −2 3 | 2.0800 | 43.47 | 2 | 664.6 | 13.8 | 111.8 | 10.1 |
| 2 4 6 | 2.0762 | 43.56 | 2 | 500.8 | 7.8 | 28.4 | 0.6 |
| 0 2 6 | 2.0516 | 44.11 | 2 | 413.5 | 5.2 | 58.5 | 2.7 |
| −3 1 4 | 2.0369 | 44.44 | 2 | 309.8 | 2.9 | 112.3 | 9.8 |
| 2 −4 2 | 2.0324 | 44.55 | 2 | 164.9 | 0.8 | 87.8 | 6.0 |
| 4 2 6 | 2.0109 | 45.05 | 2 | 474.2 | 6.5 | 65.2 | 3.2 |
| 2 6 3 | 2.0048 | 45.19 | 2 | 324.5 | 3.0 | 137.2 | 14.2 |
| 1 1 −5 | 1.9710 | 46.01 | 2 | 317.2 | 2.8 | 77.6 | 4.4 |
| 6 2 2 | 1.9520 | 46.48 | 2 | 587.3 | 9.3 | 195.1 | 27.4 |
| 2 2 −4 | 1.9449 | 46.66 | 2 | 152.0 | 0.6 | 107.2 | 8.2 |
| 0 4 6 | 1.9326 | 46.98 | 2 | 757.8 | 15.1 | 168.6 | 20.1 |
| 0 2 −5 | 1.8793 | 48.40 | 2 | 519.4 | 6.6 | 94.8 | 6.0 |
| 2 2 7 | 1.8644 | 48.81 | 2 | 537.3 | 7.0 | 69.6 | 3.2 |
| 1 3 −4 | 1.8604 | 48.92 | 2 | 367.7 | 3.2 | 115.2 | 8.8 |
| 3 3 −3 | 1.8399 | 49.50 | 2 | 330.7 | 2.6 | 108.0 | 7.5 |
| 4 −4 0 | 1.8354 | 49.63 | 2 | 664.7 | 10.2 | 130.1 | 10.9 |
| 1 3 7 | 1.8350 | 49.64 | 2 | 308.3 | 2.2 | 139.3 | 12.5 |
| −4 4 1 | 1.8290 | 49.82 | 2 | 619.9 | 8.8 | 176.4 | 19.9 |
| 4 0 6 | 1.8280 | 49.85 | 2 | 777.2 | 13.9 | 201.3 | 25.9 |
| −3 5 1 | 1.8129 | 50.29 | 2 | 358.1 | 2.9 | 117.7 | 8.7 |
| 5 1 6 | 1.7943 | 50.85 | 2 | 318.4 | 2.2 | 88.0 | 4.8 |
| −3 5 2 | 1.7925 | 50.90 | 2 | 415.9 | 3.8 | 105.4 | 6.9 |
| 4 6 2 | 1.7846 | 51.14 | 2 | 179.5 | 0.7 | 88.9 | 4.8 |
| 3 −1 6 | 1.7745 | 51.45 | 2 | 411.9 | 3.6 | 116.6 | 8.3 |
| 2 4 −3 | 1.7710 | 51.56 | 2 | 275.1 | 1.6 | 85.3 | 4.4 |
| −2 6 2 | 1.7256 | 53.02 | 2 | 484.2 | 4.7 | 71.6 | 3.0 |
| −5 1 3 | 1.7067 | 53.66 | 2 | 500.9 | 4.9 | 26.9 | 0.4 |
| 0 4 7 | 1.7066 | 53.66 | 2 | 677.0 | 8.9 | 146.9 | 12.2 |
| 3 7 4 | 1.6899 | 54.24 | 2 | 484.4 | 4.4 | 105.2 | 6.2 |
| −5 3 2 | 1.6881 | 54.30 | 2 | 516.9 | 5.0 | 89.7 | 4.5 |
| 3 7 3 | 1.6868 | 54.34 | 2 | 900.7 | 15.3 | 214.2 | 25.5 |
| 7 3 3 | 1.6585 | 55.35 | 2 | 491.8 | 4.4 | 91.7 | 4.5 |
| 7 1 1 | 1.6405 | 56.01 | 2 | 415.1 | 3.0 | 112.8 | 6.7 |
| 7 3 2 | 1.6339 | 56.26 | 2 | 536.8 | 5.0 | 144.3 | 10.9 |
| 6 −2 3 | 1.6279 | 56.48 | 2 | 327.9 | 1.9 | 96.7 | 4.9 |
| 3 3 −4 | 1.6223 | 56.69 | 2 | 751.3 | 9.7 | 170.8 | 15.1 |
| 5 5 7 | 1.6205 | 56.76 | 2 | 535.1 | 4.9 | 51.5 | 1.4 |
| 4 4 8 | 1.5951 | 57.75 | 2 | 457.0 | 3.4 | 93.5 | 4.4 |
| −1 7 1 | 1.5736 | 58.62 | 2 | 533.4 | 4.5 | 117.7 | 6.8 |
| 1 7 6 | 1.5671 | 58.88 | 2 | 354.2 | 2.0 | 114.2 | 6.4 |
| −3 1 6 | 1.5640 | 59.01 | 2 | 750.9 | 8.8 | 128.8 | 8.1 |
| 6 2 −2 | 1.5478 | 59.69 | 2 | 588.8 | 5.3 | 129.7 | 8.1 |
| 1 1 8 | 1.5431 | 59.89 | 2 | 555.7 | 4.7 | 172.4 | 14.2 |
| 7 −1 0 | 1.5295 | 60.48 | 2 | 649.7 | 6.3 | 118.6 | 6.6 |
| 3 7 7 | 1.5113 | 61.29 | 2 | 724.6 | 7.6 | 131.3 | 7.9 |
| −1 7 5 | 1.5074 | 61.46 | 2 | 547.7 | 4.3 | 176.3 | 14.3 |
| 1 −3 6 | 1.5023 | 61.69 | 2 | 483.2 | 3.3 | 106.0 | 5.1 |
| 5 3 −3 | 1.5012 | 61.74 | 2 | 632.2 | 5.7 | 101.4 | 4.7 |
| 5 7 6 | 1.4977 | 61.90 | 2 | 601.2 | 5.1 | 102.9 | 4.8 |
| 7 −1 4 | 1.4954 | 62.01 | 2 | 497.0 | 3.5 | 139.3 | 8.8 |
| 3 5 −3 | 1.4843 | 62.53 | 2 | 586.5 | 4.7 | 97.3 | 4.2 |
| 7 3 7 | 1.4553 | 63.92 | 2 | 564.8 | 4.2 | 108.8 | 5.1 |
| 6 6 1 | 1.4454 | 64.41 | 2 | 683.9 | 6.0 | 190.1 | 15.5 |
| 0 0 8 | 1.4312 | 65.12 | 2 | 442.6 | 2.5 | 123.1 | 6.4 |
| 0 8 5 | 1.4245 | 65.47 | 2 | 568.8 | 4.0 | 148.2 | 9.2 |
| −5 1 5 | 1.4163 | 65.90 | 2 | 533.9 | 3.5 | 159.7 | 10.6 |
| 2 −6 3 | 1.4064 | 66.42 | 2 | 491.0 | 2.9 | 153.1 | 9.6 |
| 8 0 4 | 1.4024 | 66.63 | 2 | 473.0 | 2.7 | 125.9 | 6.5 |
| 6 6 0 | 1.3693 | 68.46 | 2 | 423.7 | 2.0 | 113.8 | 5.1 |

### Limits

As a test, six supercells were drawn from the harmonic phonons' own distribution of displacements, with zero-point motion. This is the rms force that the harmonic constants miss in them, as a share of the whole, at the first of 100, 300 and 600 K where it passes 40%. A large share need not shift an element's mean frequency much.

| T (K) | All atoms of S1085 | Cl | Sc | Fe | Br | Tl |
| --- | --- | --- | --- | --- | --- | --- |
| 300 | 42% | 38% | 29% | 38% | 40% | 53% |

Texture, absorption, anomalous scattering and diffuse scattering are left out. The neutron pattern is the nuclei's alone, with no magnetic lines. With the force constants interpolated between the supercell's own wave vectors, S1085 has imaginary modes down to 0.02i THz, which are left out of any sum that meets them. They may be artefacts of that interpolation. In S1085 42% of the rms force at 300 K isn't harmonic, so its values at that temperature and above are rough. No separate long-range electric term is added to the phonons, so the splitting of longitudinal from transverse optical modes is missing at Γ and rough near it. Fluorescence from Fe would raise the background at this wavelength (copper Kα₁).
